# Simulated properties of Na3LiGa2Cu3Ag3I12, polymorph S130

The nominal charges in Na3LiGa2Cu3Ag3I12 are Na +1, Li +1, Ga +1, Cu +1, Ag +1 and I -1. A structure search gave the polymorphs and their orderings their names. “The learned potential” is the interatomic potential of that search. Our DFT code, like VASP, is a plane-wave DFT code. These logs supplement a report on the compound, whose other calculations supply the inputs that aren't derived here.

S130, an ordered state, as relaxed in r²SCAN+rVV10 with no U, in fractional coordinates:
Pm; a 6.281, b 4.383, c 26.334, α 90.0, β 93.7, γ 90.0
Na 1a 0.277 0.000 0.704
Na 1a 0.324 0.000 0.882
Na 1b 0.795 0.500 0.784
Li 1b 0.775 0.500 0.615
Ga 1a 0.260 0.000 0.086
Ga 1b 0.579 0.500 0.082
Cu 1b 0.396 0.500 0.217
Cu 1b 0.444 0.500 0.381
Cu 1a 0.953 0.000 0.462
Ag 1a 0.897 0.000 0.291
Ag 1a 0.261 0.000 0.540
Ag 1b 0.883 0.500 0.950
I 1b 0.187 0.500 0.456
I 1a 0.843 0.000 0.029
I 1a 0.672 0.000 0.383
I 1a 0.613 0.000 0.205
I 1b 0.189 0.500 0.299
I 1b 0.083 0.500 0.146
I 1b 0.348 0.500 0.968
I 1a 0.727 0.000 0.542
I 1a 0.821 0.000 0.874
I 1a 0.774 0.000 0.698
I 1b 0.298 0.500 0.792
I 1b 0.248 0.500 0.618
Na has 6 I at 3.14–3.22 Å; Li has 6 I at 2.92–3.32 Å; Ga has 3 or 5 I at 2.93–3.63 Å (uncounted ones from 3.71); Cu has 4 I at 2.59–2.65 Å; Ag has 4 or 6 I at 2.80–3.42 Å.
By those neighbours, the Na polyhedra share corners and edges with one another and form sheets; the Li polyhedra share corners and edges with one another and form sheets; the Ga polyhedra share corners and edges with one another and form sheets; the Cu polyhedra share corners with one another and form sheets; the Ag polyhedra share corners and edges with one another and form chains and sheets. All the bonds between cations and anions together form a three-dimensional network.

A calculation below may use another cell or other axes, or relax the structure again.

## Charges and bonding of Na3LiGa2Cu3Ag3I12 in polymorph S130

It is one ordered structure, in space group Pm.

Bader's analysis divides space at the surfaces across which the electron density has no gradient, so that each nucleus has a basin. The basins were found in the density of all electrons, rebuilt from the projector-augmented waves, with the weights of Yu and Trinkle in critic2. The smooth valence density was then added up in them, since a grid can't resolve the cusps at the nuclei.

The cell has 24 atoms, and these vectors in Å, which fix the axes x, y and z and all fractional coordinates: a₁ = (0.0000, -4.3833, 0.0000); a₂ = (-6.2812, 0.0000, 0.0325); a₃ = (1.5652, 0.0000, -26.2871). The density is that of r²SCAN+rVV10 in VASP at 600 eV, on a 5×4×1 mesh of k-points, and is tabulated on a grid of 80×108×450 points.

```
       N       E                     dE             d eps       ncg     rms          rms(c)
DAV:   1    -0.431043322927E+03   -0.43104E+03   -0.81403E+00  3760   0.199E+01    0.595E+00
DAV:   2    -0.430828177203E+03    0.21515E+00   -0.28375E+00  3608   0.208E+01    0.489E+00
DAV:   3    -0.430817155476E+03    0.11022E-01   -0.68845E-01  4128   0.709E+00    0.336E+00
DAV:   4    -0.430823389788E+03   -0.62343E-02   -0.14245E-01  4256   0.231E+00    0.280E+00
DAV:   5    -0.430824899120E+03   -0.15093E-02   -0.36319E-02  4184   0.206E+00    0.227E+00
DAV:   6    -0.430826421292E+03   -0.15222E-02   -0.33452E-02  4464   0.145E+00    0.194E+00
DAV:   7    -0.430825553864E+03    0.86743E-03   -0.21664E-02  4344   0.866E-01    0.855E-01
DAV:   8    -0.430826184272E+03   -0.63041E-03   -0.89316E-03  4064   0.898E-01    0.919E-01
DAV:   9    -0.430827344316E+03   -0.11600E-02   -0.43850E-03  4160   0.517E-01    0.279E+00
DAV:  10    -0.430826938590E+03    0.40573E-03   -0.24319E-03  4128   0.425E-01    0.146E+00
DAV:  11    -0.430825883008E+03    0.10556E-02   -0.17691E-03  4008   0.393E-01    0.182E-01
DAV:  12    -0.430826212683E+03   -0.32968E-03   -0.35732E-04  3952   0.143E-01    0.599E-01
DAV:  13    -0.430826126170E+03    0.86513E-04   -0.56700E-05  3024   0.358E-02    0.451E-01
DAV:  14    -0.430826165412E+03   -0.39242E-04   -0.12734E-05  2224   0.401E-02    0.490E-01
DAV:  15    -0.430826002128E+03    0.16328E-03   -0.30218E-05  2448   0.644E-02    0.126E-01
DAV:  16    -0.430826021968E+03   -0.19840E-04   -0.34326E-05  2576   0.544E-02    0.152E-01
DAV:  17    -0.430825980501E+03    0.41467E-04   -0.13093E-05  2024   0.248E-02    0.646E-02
DAV:  18    -0.430825969530E+03    0.10971E-04   -0.44965E-06  1576   0.155E-02    0.377E-02
DAV:  19    -0.430825970922E+03   -0.13918E-05   -0.32192E-06  1464   0.151E-02
   1 F= -.43082597E+03 E0= -.43082597E+03  d E =-.650080E-55
```

This is critic2's table, with the atoms in order of atomic number. Volumes are in bohr³, each of 0.14818 Å³. The last column has the valence electrons in each basin, and the columns cp, ncp and mult, which label the sites, aren't used. Nor are Pop and Lap, the sums of the whole density and its Laplacian, which the cusps spoil.

```
* Integrated atomic properties
# Integrable properties 1 to 4
# Id   cp   ncp   Name  Z   mult     Volume            Pop             Lap          electrons
  1    1    1      Li   3   --   3.02668997E+01  2.08926032E+00 -1.93860039E+00  2.08944170E+00
  2    2    2      Na   11  --   6.72264243E+01  1.05881871E+01 -8.15791256E-01  6.14210881E+00
  3    3    3      Na   11  --   6.74628382E+01  1.02406868E+01 -2.97146317E-01  6.14056806E+00
  4    4    4      Na   11  --   6.76047242E+01  1.03938264E+01 -3.94965880E-01  6.14150859E+00
  5    5    5      Cu   29  --   1.12076140E+02  2.96962337E+01  1.98082004E-01  1.06328170E+01
  6    6    6      Cu   29  --   1.16091901E+02  2.85237533E+01  5.21512314E-01  1.06214982E+01
  7    7    7      Cu   29  --   1.06244275E+02  4.09301224E+01  1.11633530E+00  1.06205698E+01
  8    8    8      Ga   31  --   1.47566421E+02  3.31140586E+01 -5.66126136E-01  1.25130142E+01
  9    9    9      Ga   31  --   1.52671034E+02  3.00641799E+01 -7.26767826E-02  1.24968426E+01
  10   10   10     Ag   47  --   1.70474329E+02  5.59050948E+01  1.44036856E-01  1.86714267E+01
  11   11   11     Ag   47  --   1.41801227E+02  5.49349929E+01 -7.66556217E-01  1.86313007E+01
  12   12   12     Ag   47  --   1.45137671E+02  4.50357416E+01 -1.30085246E-01  1.86168560E+01
  13   13   13     I    53  --   2.63226840E+02  6.12810883E+01 -3.91796500E-01  7.36535704E+00
  14   14   14     I    53  --   2.55002553E+02  5.73857853E+01 -3.62331923E-01  7.44519667E+00
  15   15   15     I    53  --   2.68824293E+02  5.18318005E+01 -5.42829096E-01  7.36017298E+00
  16   16   16     I    53  --   2.72683286E+02  5.53700728E+01 -1.38690267E-01  7.40344558E+00
  17   17   17     I    53  --   2.67260533E+02  5.16929152E+01 -2.54387608E-01  7.35109232E+00
  18   18   18     I    53  --   2.71049683E+02  6.00942922E+01  6.21505251E-01  7.44220838E+00
  19   19   19     I    53  --   3.04705233E+02  5.18904243E+01 -1.36959598E-01  7.61719330E+00
  20   20   20     I    53  --   3.03684335E+02  5.19269784E+01 -3.00691638E-01  7.58915498E+00
  21   21   21     I    53  --   3.15068664E+02  5.25781357E+01  7.60464262E-01  7.67618940E+00
  22   22   22     I    53  --   3.59432488E+02  5.27227314E+01  5.39160553E-01  7.87538822E+00
  23   23   23     I    53  --   3.61659551E+02  5.24025983E+01  8.26339327E-02  7.85879850E+00
  24   24   24     I    53  --   3.15324660E+02  6.25350481E+01  3.12590439E+00  7.69785334E+00
------------------------------------------------------------------------------------------------
  Sum                            4.88254600E+03  1.01322801E+03 -6.54836185E-11  2.24000003E+02
```

critic2 took 9.6 s, reading the grids included, with 16 threads (AMD EPYC).

The basins hold 224.000 of the cell's 224 valence electrons, and fill 723.52 of its 723.52 Å³. An atom's charge is the valence count that the calculation gives it, less the electrons N in its basin. Its radius is that of a sphere of the basin's volume.

| Site | Atoms | Fractional position | Valence | N | Charge (e) | Volume (Å³) | Radius (Å) |
| --- | --- | --- | --- | --- | --- | --- | --- |
| Na1 | 1 | 0.000 0.277 0.704 | 7 | 6.142 | +0.858 | 9.96 | 1.33 |
| Na2 | 1 | 0.000 0.324 0.882 | 7 | 6.141 | +0.859 | 10.00 | 1.34 |
| Na3 | 1 | 0.500 0.795 0.784 | 7 | 6.141 | +0.859 | 10.02 | 1.34 |
| Li | 1 | 0.500 0.775 0.615 | 3 | 2.089 | +0.911 | 4.49 | 1.02 |
| Ga1 | 1 | 0.000 0.260 0.086 | 13 | 12.513 | +0.487 | 21.87 | 1.73 |
| Ga2 | 1 | 0.500 0.579 0.082 | 13 | 12.497 | +0.503 | 22.62 | 1.75 |
| Cu1 | 1 | 0.500 0.396 0.217 | 11 | 10.633 | +0.367 | 16.61 | 1.58 |
| Cu2 | 1 | 0.500 0.444 0.381 | 11 | 10.621 | +0.379 | 17.20 | 1.60 |
| Cu3 | 1 | 0.000 0.953 0.462 | 11 | 10.621 | +0.379 | 15.74 | 1.55 |
| Ag1 | 1 | 0.000 0.897 0.291 | 19 | 18.671 | +0.329 | 25.26 | 1.82 |
| Ag2 | 1 | 0.000 0.261 0.540 | 19 | 18.631 | +0.369 | 21.01 | 1.71 |
| Ag3 | 1 | 0.500 0.883 0.950 | 19 | 18.617 | +0.383 | 21.51 | 1.73 |
| I1 | 1 | 0.500 0.187 0.456 | 7 | 7.365 | -0.365 | 39.01 | 2.10 |
| I2 | 1 | 0.000 0.843 0.029 | 7 | 7.445 | -0.445 | 37.79 | 2.08 |
| I3 | 1 | 0.000 0.672 0.383 | 7 | 7.360 | -0.360 | 39.84 | 2.12 |
| I4 | 1 | 0.000 0.613 0.205 | 7 | 7.403 | -0.403 | 40.41 | 2.13 |
| I5 | 1 | 0.500 0.189 0.299 | 7 | 7.351 | -0.351 | 39.60 | 2.11 |
| I6 | 1 | 0.500 0.083 0.146 | 7 | 7.442 | -0.442 | 40.17 | 2.12 |
| I7 | 1 | 0.500 0.348 0.968 | 7 | 7.617 | -0.617 | 45.15 | 2.21 |
| I8 | 1 | 0.000 0.727 0.542 | 7 | 7.589 | -0.589 | 45.00 | 2.21 |
| I9 | 1 | 0.000 0.821 0.874 | 7 | 7.676 | -0.676 | 46.69 | 2.23 |
| I10 | 1 | 0.000 0.774 0.698 | 7 | 7.875 | -0.875 | 53.26 | 2.33 |
| I11 | 1 | 0.500 0.298 0.792 | 7 | 7.859 | -0.859 | 53.59 | 2.34 |
| I12 | 1 | 0.500 0.248 0.618 | 7 | 7.698 | -0.698 | 46.73 | 2.23 |

For an error bar the charges were found again in r²SCAN with lighter settings: 500 eV, a 3×2×1 mesh, a grid of 64×90×384 points and no rVV10.

```
* Integrated atomic properties
# Integrable properties 1 to 4
# Id   cp   ncp   Name  Z   mult     Volume            Pop             Lap          electrons
  1    1    1      Li   3   --   3.06438322E+01  2.09213280E+00 -1.96169416E-01  2.08999078E+00
  2    2    2      Na   11  --   6.73419621E+01  1.01694826E+01  3.62092630E-01  6.14070580E+00
  3    3    3      Na   11  --   6.75845190E+01  1.01246630E+01  6.03922115E-01  6.13933905E+00
  4    4    4      Na   11  --   6.77183286E+01  1.00888658E+01  1.32103435E+00  6.13995918E+00
  5    5    5      Cu   29  --   1.11628420E+02  2.74690034E+01  2.63759617E+00  1.06235682E+01
  6    6    6      Cu   29  --   1.15396119E+02  2.85175840E+01  8.68082370E-03  1.06108147E+01
  7    7    7      Cu   29  --   1.05903199E+02  2.77952003E+01  7.69749266E-02  1.06092730E+01
  8    8    8      Ga   31  --   1.47152868E+02  3.01690477E+01 -1.11805011E-01  1.25039579E+01
  9    9    9      Ga   31  --   1.52644587E+02  3.06553069E+01  4.76410223E-01  1.24919174E+01
  10   10   10     Ag   47  --   1.70343041E+02  5.09529778E+01 -3.70858969E+00  1.86657931E+01
  11   11   11     Ag   47  --   1.41854071E+02  4.49139237E+01 -1.81223392E-01  1.86312579E+01
  12   12   12     Ag   47  --   1.45063010E+02  4.51598716E+01 -3.09801374E-01  1.86170931E+01
  13   13   13     I    53  --   2.63459195E+02  7.36404990E+01 -1.65748889E-02  7.37590297E+00
  14   14   14     I    53  --   2.54777360E+02  5.39859877E+01  2.89882167E-01  7.44502127E+00
  15   15   15     I    53  --   2.69416536E+02  5.21433348E+01 -3.28182597E-01  7.37032772E+00
  16   16   16     I    53  --   2.72948201E+02  5.36478407E+01  4.38080181E-01  7.41463982E+00
  17   17   17     I    53  --   2.67675667E+02  1.60243554E+02  1.50992520E+00  7.35792890E+00
  18   18   18     I    53  --   2.71447645E+02  5.20667024E+01  3.85470422E-01  7.44982480E+00
  19   19   19     I    53  --   3.04766984E+02  5.17237791E+01 -1.33838238E+00  7.61825018E+00
  20   20   20     I    53  --   3.03497594E+02  5.23454192E+01 -1.56715510E-01  7.58744319E+00
  21   21   21     I    53  --   3.15150733E+02  5.23645509E+01 -6.53500288E-01  7.67954492E+00
  22   22   22     I    53  --   3.59253504E+02  5.37451581E+01 -4.80293302E-01  7.87626791E+00
  23   23   23     I    53  --   3.61699944E+02  5.96011995E+01 -1.64241669E+00  7.86039633E+00
  24   24   24     I    53  --   3.15178685E+02  5.29566164E+01  1.01358534E+00  7.70078368E+00
------------------------------------------------------------------------------------------------
  Sum                            4.88254600E+03  1.08657270E+03 -5.30517852E-11  2.24000002E+02
```

critic2 took 6.9 s, reading the grids included, with 16 threads (AMD EPYC).

Then they were found with those settings in the hybrid HSE06.

```
       N       E                     dE             d eps       ncg     rms          rms(c)
DAV:   1    -0.628286081228E+02   -0.62829E+02   -0.29861E+00  1648   0.179E+01    0.191E+00
DAV:   2    -0.629235599790E+02   -0.94952E-01   -0.11356E+00  1452   0.627E+00    0.270E+00
DAV:   3    -0.629191551983E+02    0.44048E-02   -0.13965E-01  1660   0.288E+00    0.299E+00
DAV:   4    -0.629183773747E+02    0.77782E-03   -0.44020E-02  1676   0.126E+00    0.265E+00
DAV:   5    -0.629176673334E+02    0.71004E-03   -0.65650E-03  1324   0.687E-01    0.210E+00
DAV:   6    -0.629172793233E+02    0.38801E-03   -0.12401E-03   808   0.294E-01    0.165E+00
DAV:   7    -0.629172153797E+02    0.63944E-04   -0.13171E-03   812   0.159E-01    0.131E+00
DAV:   8    -0.629171953909E+02    0.19989E-04   -0.33267E-04   660   0.135E-01    0.101E+00
DAV:   9    -0.629172146841E+02   -0.19293E-04   -0.48390E-04   620   0.108E-01    0.816E-01
DAV:  10    -0.629172504654E+02   -0.35781E-04   -0.31780E-04   600   0.106E-01    0.646E-01
DAV:  11    -0.629172898778E+02   -0.39412E-04   -0.29650E-04   592   0.864E-02    0.512E-01
DAV:  12    -0.629173288765E+02   -0.38999E-04   -0.27299E-04   568   0.837E-02    0.425E-01
DAV:  13    -0.629173602006E+02   -0.31324E-04   -0.19143E-04   568   0.700E-02    0.338E-01
DAV:  14    -0.629173854260E+02   -0.25225E-04   -0.16351E-04   560   0.681E-02
   1 F= -.62917385E+02 E0= -.62917385E+02  d E =-.757977E-48
```

```
* Integrated atomic properties
# Integrable properties 1 to 4
# Id   cp   ncp   Name  Z   mult     Volume            Pop             Lap          electrons
  1    1    1      Li   3   --   3.12172616E+01  2.10023004E+00 -5.90227572E-02  2.09781199E+00
  2    2    2      Na   11  --   6.77852283E+01  1.01748421E+01  3.59644895E-01  6.14591179E+00
  3    3    3      Na   11  --   6.80311218E+01  1.01301746E+01  5.61498193E-01  6.14475782E+00
  4    4    4      Na   11  --   6.81626646E+01  1.00944043E+01  1.04966172E+00  6.14533746E+00
  5    5    5      Cu   29  --   1.10861432E+02  2.74841457E+01  2.77036812E+00  1.06387469E+01
  6    6    6      Cu   29  --   1.14501025E+02  2.85298167E+01 -7.11508655E-02  1.06229528E+01
  7    7    7      Cu   29  --   1.05295634E+02  2.78093810E+01  5.52406836E-02  1.06232978E+01
  8    8    8      Ga   31  --   1.46218324E+02  3.01324918E+01 -1.27153871E-01  1.24683002E+01
  9    9    9      Ga   31  --   1.51513804E+02  3.06143541E+01  3.70797656E-01  1.24518786E+01
  10   10   10     Ag   47  --   1.69939581E+02  5.09529042E+01 -3.51890304E+00  1.86648645E+01
  11   11   11     Ag   47  --   1.41489732E+02  4.49071397E+01 -1.89245193E-01  1.86243074E+01
  12   12   12     Ag   47  --   1.45000225E+02  4.51652715E+01 -3.39588454E-01  1.86220917E+01
  13   13   13     I    53  --   2.64044571E+02  7.36338064E+01  1.19070704E-01  7.36876581E+00
  14   14   14     I    53  --   2.55562392E+02  5.40105757E+01  2.67019303E-01  7.47025511E+00
  15   15   15     I    53  --   2.70202990E+02  5.21375308E+01 -1.67085378E-01  7.36399309E+00
  16   16   16     I    53  --   2.73639045E+02  5.36508845E+01  3.69378579E-01  7.41728576E+00
  17   17   17     I    53  --   2.68235686E+02  1.60237807E+02  1.60717995E+00  7.35208117E+00
  18   18   18     I    53  --   2.72569038E+02  5.20915231E+01  1.77987033E-02  7.47461019E+00
  19   19   19     I    53  --   3.04886804E+02  5.17295144E+01 -1.30239161E+00  7.62499701E+00
  20   20   20     I    53  --   3.03658920E+02  5.23413845E+01 -1.64869642E-01  7.58299615E+00
  21   21   21     I    53  --   3.14864891E+02  5.23591161E+01 -5.89436495E-01  7.67488873E+00
  22   22   22     I    53  --   3.58779317E+02  5.37391220E+01 -4.08457989E-01  7.87031306E+00
  23   23   23     I    53  --   3.61326919E+02  5.95959484E+01 -1.36189937E+00  7.85571259E+00
  24   24   24     I    53  --   3.14759398E+02  5.29498108E+01  7.51546170E-01  7.69384419E+00
------------------------------------------------------------------------------------------------
  Sum                            4.88254600E+03  1.08657218E+03 -7.84444731E-11  2.24000002E+02
```

The error bar is the root of the sum of the squares of the two changes in each element's mean. It covers the settings and the choice between these two functionals, and not the choice of how to divide space.

| Element | First run (e) | Lighter settings (e) | HSE06 (e) | ± |
| --- | --- | --- | --- | --- |
| Na | +0.859 | +0.860 | +0.855 | 0.006 |
| Li | +0.911 | +0.910 | +0.902 | 0.008 |
| Ga | +0.495 | +0.502 | +0.540 | 0.038 |
| Cu | +0.375 | +0.385 | +0.372 | 0.017 |
| Ag | +0.360 | +0.362 | +0.363 | 0.002 |
| I | -0.557 | -0.561 | -0.562 | 0.005 |

Hirshfeld's rule divides space otherwise. It shares the density at each point among the atoms in proportion to their free, neutral densities, and usually gives smaller charges. Here it was applied to the smooth valence density of the first run.

```
* Integrated atomic properties
# Integrable properties 1 to 4
# Id   cp   ncp   Name  Z   mult     Volume            Pop             Lap          electrons
  1    1    1      Li   3   --   1.25514938E+02  2.92927223E+00  1.45862367E+00  2.89350145E+00
  2    2    2      Na   11  --   1.56342520E+02  1.13050028E+01  1.04234445E+00  6.83323035E+00
  3    3    3      Na   11  --   1.56190216E+02  1.09752842E+01  1.14302693E+00  6.84911106E+00
  4    4    4      Na   11  --   1.58110669E+02  1.11096902E+01  1.04982856E+00  6.83167540E+00
  5    5    5      Cu   29  --   1.36354158E+02  3.00032867E+01 -3.93999189E-01  1.09183724E+01
  6    6    6      Cu   29  --   1.44036899E+02  2.88359804E+01 -3.33218783E-01  1.09121416E+01
  7    7    7      Cu   29  --   1.32166980E+02  4.12334004E+01 -3.86840558E-01  1.09049105E+01
  8    8    8      Ga   31  --   1.79239119E+02  3.35198020E+01  6.18674717E-01  1.28996390E+01
  9    9    9      Ga   31  --   1.85915041E+02  3.04562019E+01  6.66226556E-01  1.28744336E+01
  10   10   10     Ag   47  --   1.93445949E+02  5.61242290E+01 -2.69592925E-01  1.88665458E+01
  11   11   11     Ag   47  --   1.63243870E+02  5.51563222E+01 -2.09312640E-01  1.88314815E+01
  12   12   12     Ag   47  --   1.65893564E+02  4.52643921E+01 -2.62549660E-01  1.88242723E+01
  13   13   13     I    53  --   2.36839219E+02  6.09849125E+01  2.76129055E-01  7.09019948E+00
  14   14   14     I    53  --   2.27291236E+02  5.70114824E+01 -3.96714029E-01  7.09153931E+00
  15   15   15     I    53  --   2.43200172E+02  5.15410329E+01  3.06982096E-01  7.09075982E+00
  16   16   16     I    53  --   2.44571966E+02  5.50702695E+01  9.84246121E-02  7.12367187E+00
  17   17   17     I    53  --   2.42827871E+02  5.14290767E+01  3.15554376E-01  7.11005412E+00
  18   18   18     I    53  --   2.43306205E+02  5.97249906E+01 -3.41682016E-01  7.09151724E+00
  19   19   19     I    53  --   2.53802121E+02  5.14339439E+01 -5.53464262E-01  7.17988136E+00
  20   20   20     I    53  --   2.53998230E+02  5.14561886E+01 -3.53122282E-01  7.14492078E+00
  21   21   21     I    53  --   2.51464930E+02  5.20267899E+01 -6.17222574E-01  7.15003652E+00
  22   22   22     I    53  --   2.67767175E+02  5.19830722E+01 -1.11564240E+00  7.16367950E+00
  23   23   23     I    53  --   2.71370144E+02  5.16972972E+01 -1.02785822E+00  7.17874830E+00
  24   24   24     I    53  --   2.49652813E+02  6.19560878E+01 -7.14595486E-01  7.14568008E+00
------------------------------------------------------------------------------------------------
  Sum                            4.88254600E+03  1.01322801E+03 -4.20641189E-10  2.24000003E+02
```

critic2 took 20.9 s, reading the grids included, with 16 threads (AMD EPYC).

| Element | Valence | Mean N | Hirshfeld charge (e) | Bader charge (e) |
| --- | --- | --- | --- | --- |
| Na | 7 | 6.838 | +0.162 | +0.859 |
| Li | 3 | 2.893 | +0.107 | +0.911 |
| Ga | 13 | 12.887 | +0.113 | +0.495 |
| Cu | 11 | 10.912 | +0.088 | +0.375 |
| Ag | 19 | 18.841 | +0.159 | +0.360 |
| I | 7 | 7.130 | -0.130 | -0.557 |

The nominal charges are oxidation states that were assumed with the composition, and not calculated, so they need not be this structure's. Against them the mean Bader charges are Na +0.86 for +1 (86%), Li +0.91 for +1 (91%), Ga +0.50 for +1 (50%), Cu +0.38 for +1 (38%), Ag +0.36 for +1 (36%) and I -0.56 for -1 (56%).

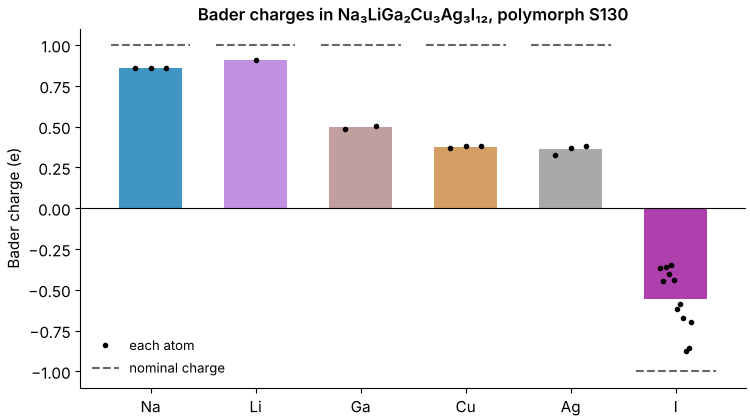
The Bader charge of each atom (dots) and each element's mean (bars), with the assumed nominal charges (dashed).

Neighbours are pairs with no third atom in the sphere that they span, and within 1.2 times either atom's nearest distance, with each distance scaled by the two covalent radii. A contact with under a fifth of the density of the densest one between the same elements is left out, as is one whose line dips twice. Along each pair's straight line the density of all electrons was interpolated, and its least value found. That lies close to the bond critical point of an unbent bond. It is low where closed shells touch, and higher where electrons are shared. Its place divides the distance into two radii.

| Pair | Distance (Å) | In the cell | Least density (e/Å³) | First radius (Å) | Second radius (Å) |
| --- | --- | --- | --- | --- | --- |
| Cu1–I5 | 2.593 | 1 | 0.375 | 1.11 | 1.48 |
| Cu3–I8 | 2.597 | 1 | 0.370 | 1.12 | 1.48 |
| Cu2–I5 | 2.603 | 1 | 0.367 | 1.12 | 1.48 |
| Cu1–I4 | 2.610 | 2 | 0.365 | 1.12 | 1.49 |
| Cu2–I1 | 2.617 | 1 | 0.356 | 1.13 | 1.49 |
| Cu2–I3 | 2.618 | 2 | 0.358 | 1.13 | 1.49 |
| Cu1–I6 | 2.625 | 1 | 0.352 | 1.13 | 1.50 |
| Cu3–I3 | 2.648 | 1 | 0.339 | 1.14 | 1.51 |
| Cu3–I1 | 2.651 | 2 | 0.337 | 1.14 | 1.51 |
| Ag1–I4 | 2.804 | 1 | 0.320 | 1.29 | 1.51 |
| Ag1–I5 | 2.856 | 2 | 0.291 | 1.31 | 1.54 |
| Ag1–I3 | 2.867 | 1 | 0.286 | 1.32 | 1.55 |
| Ag2–I8 | 2.926 | 1 | 0.253 | 1.35 | 1.58 |
| Ag3–I7 | 2.929 | 1 | 0.253 | 1.35 | 1.58 |
| Ag3–I9 | 2.987 | 2 | 0.225 | 1.37 | 1.61 |
| Ag2–I12 | 3.000 | 2 | 0.220 | 1.38 | 1.62 |
| Ag3–I2 | 3.047 | 2 | 0.202 | 1.40 | 1.65 |
| Ag2–I1 | 3.134 | 2 | 0.178 | 1.44 | 1.69 |
| Ag3–I7 | 3.418 | 1 | 0.102 | 1.57 | 1.85 |
| Cu3–Ag2 | 2.723 | 1 | 0.223 | 1.31 | 1.42 |
| Ga1–Ga2 | 2.974 | 2 | 0.170 | 1.52 | 1.46 |
| Ga1–I2 | 2.929 | 1 | 0.244 | 1.26 | 1.67 |
| Ga1–I6 | 2.960 | 2 | 0.233 | 1.27 | 1.69 |
| Ga2–I2 | 3.133 | 2 | 0.170 | 1.38 | 1.75 |
| Ga2–I7 | 3.266 | 1 | 0.132 | 1.44 | 1.83 |
| Ga2–I6 | 3.489 | 1 | 0.090 | 1.57 | 1.92 |
| Ga2–I6 | 3.631 | 1 | 0.081 | 1.67 | 1.96 |
| Na1–I10 | 3.135 | 1 | 0.070 | 1.19 | 1.94 |
| Na2–I9 | 3.139 | 1 | 0.069 | 1.19 | 1.95 |
| Na3–I11 | 3.139 | 1 | 0.070 | 1.19 | 1.95 |
| Na2–I7 | 3.148 | 2 | 0.069 | 1.16 | 1.98 |
| Na1–I10 | 3.155 | 1 | 0.067 | 1.20 | 1.96 |
| Na3–I11 | 3.155 | 1 | 0.067 | 1.20 | 1.96 |
| Na2–I9 | 3.157 | 1 | 0.066 | 1.20 | 1.96 |
| Na3–I10 | 3.157 | 2 | 0.067 | 1.20 | 1.96 |
| Na1–I12 | 3.163 | 2 | 0.066 | 1.20 | 1.96 |
| Na1–I11 | 3.181 | 2 | 0.064 | 1.18 | 2.00 |
| Na3–I9 | 3.208 | 2 | 0.059 | 1.22 | 1.99 |
| Na2–I11 | 3.215 | 2 | 0.059 | 1.19 | 2.03 |
| Li–I8 | 2.920 | 2 | 0.067 | 0.88 | 2.04 |
| Li–I12 | 2.967 | 1 | 0.059 | 0.89 | 2.08 |
| Li–I10 | 3.103 | 2 | 0.044 | 0.93 | 2.17 |
| Li–I12 | 3.316 | 1 | 0.029 | 0.99 | 2.32 |

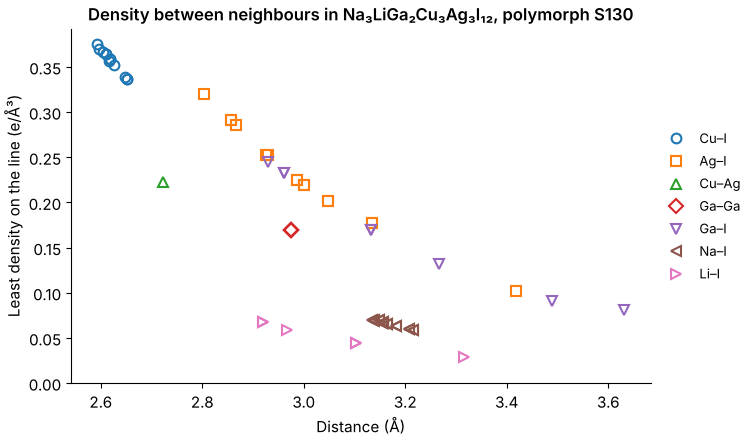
The least electron density on the straight line between each pair of neighbours, against their distance.

This is the density in e/Å³ along the densest contact of each pair of elements, against the share of the way from the first atom to the second.

| Share | Cu–I, 2.59 Å | Ag–I, 2.80 Å | Cu–Ag, 2.72 Å | Ga–Ga, 2.97 Å | Ga–I, 2.93 Å | Na–I, 3.14 Å | Li–I, 2.92 Å |
| --- | --- | --- | --- | --- | --- | --- | --- |
| 0.15 | 20.3 | 15.8 | 17 | 12.2 | 13.1 | 4.44 | 0.986 |
| 0.20 | 6.9 | 8.07 | 5.52 | 3.14 | 3.37 | 1.29 | 0.267 |
| 0.25 | 2.42 | 3.38 | 1.94 | 1.08 | 1.11 | 0.394 | 0.0959 |
| 0.30 | 1.01 | 1.43 | 0.835 | 0.524 | 0.505 | 0.14 | 0.0673 |
| 0.35 | 0.542 | 0.679 | 0.444 | 0.324 | 0.316 | 0.0752 | 0.0775 |
| 0.40 | 0.395 | 0.402 | 0.287 | 0.232 | 0.253 | 0.0735 | 0.105 |
| 0.45 | 0.38 | 0.323 | 0.23 | 0.187 | 0.247 | 0.0994 | 0.15 |
| 0.50 | 0.433 | 0.337 | 0.227 | 0.17 | 0.282 | 0.149 | 0.219 |
| 0.55 | 0.541 | 0.413 | 0.277 | 0.18 | 0.36 | 0.23 | 0.322 |
| 0.60 | 0.713 | 0.553 | 0.422 | 0.22 | 0.491 | 0.356 | 0.474 |
| 0.65 | 0.994 | 0.78 | 0.782 | 0.306 | 0.7 | 0.549 | 0.701 |
| 0.70 | 1.6 | 1.21 | 1.66 | 0.503 | 1.06 | 0.857 | 1.08 |
| 0.75 | 3.5 | 2.42 | 3.83 | 1.06 | 2.01 | 1.53 | 2.05 |
| 0.80 | 10.2 | 7.11 | 8.76 | 3.14 | 5.75 | 4.12 | 5.84 |
| 0.85 | 27.9 | 22.6 | 16.3 | 12.2 | 19.7 | 15.4 | 19.9 |

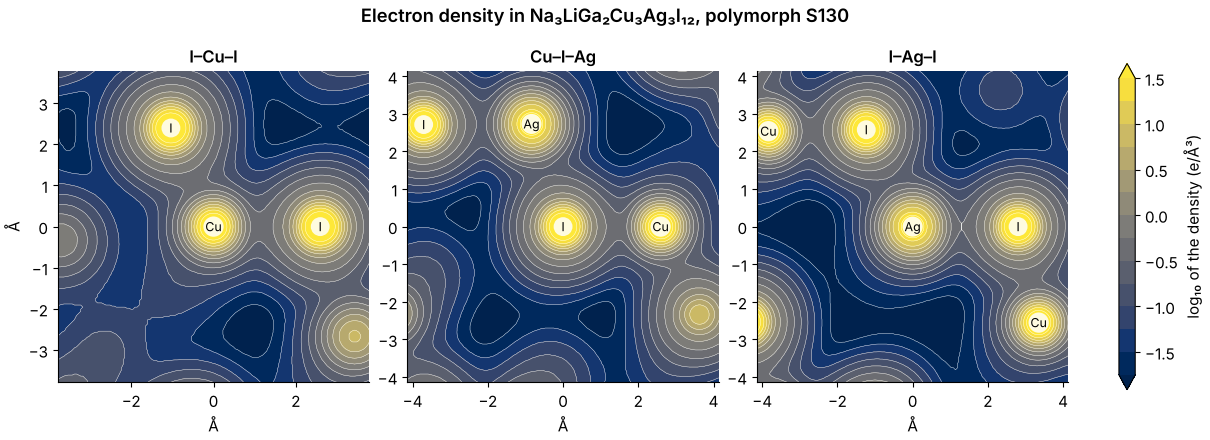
The density of all electrons in planes through I–Cu–I, Cu–I–Ag and I–Ag–I, with contours a quarter of a decade apart. Atoms within 0.35 Å of a plane are labelled.

The electron localisation function, ELF, is near 1 where electrons pair, 0.5 in a uniform gas, and near 0 between closed shells. It was found from the smooth valence orbitals on a grid of 28×40×160 points, so it is only qualitative near a nucleus, and means nothing inside the cores. These are its values along the same lines.

| Share | Cu–I | Ag–I | Cu–Ag | Ga–Ga | Ga–I | Na–I | Li–I |
| --- | --- | --- | --- | --- | --- | --- | --- |
| 0.25 | 0.16 | 0.54 | 0.21 | 0.24 | 0.20 | 0.26 | 0.00 |
| 0.30 | 0.17 | 0.39 | 0.23 | 0.27 | 0.19 | 0.05 | 0.01 |
| 0.35 | 0.14 | 0.22 | 0.21 | 0.38 | 0.22 | 0.02 | 0.15 |
| 0.40 | 0.17 | 0.15 | 0.20 | 0.49 | 0.32 | 0.07 | 0.59 |
| 0.45 | 0.35 | 0.19 | 0.18 | 0.47 | 0.45 | 0.38 | 0.81 |
| 0.50 | 0.60 | 0.38 | 0.15 | 0.41 | 0.62 | 0.73 | 0.87 |
| 0.55 | 0.79 | 0.67 | 0.16 | 0.41 | 0.77 | 0.84 | 0.89 |
| 0.60 | 0.86 | 0.82 | 0.20 | 0.42 | 0.85 | 0.87 | 0.91 |
| 0.65 | 0.88 | 0.87 | 0.30 | 0.33 | 0.88 | 0.89 | 0.91 |
| 0.70 | 0.87 | 0.87 | 0.43 | 0.25 | 0.88 | 0.89 | 0.90 |
| 0.75 | 0.83 | 0.84 | 0.56 | 0.23 | 0.86 | 0.87 | 0.88 |

| Pair | Mean ELF where the density is least |
| --- | --- |
| Cu–I | 0.25 |
| Ag–I | 0.16 |
| Cu–Ag | 0.16 |
| Ga–Ga | 0.41 |
| Ga–I | 0.27 |
| Na–I | 0.02 |
| Li–I | 0.01 |

Its maxima above 0.6 that lie over 0.45 Å from every nucleus mark bonding pairs, lone pairs, or the closed outer shell of an anion or a cation. One this close to a heavy atom can lie inside its core. In a void with almost no density the function is unreliable. Those over 0.5 Å beyond the nearest atom's covalent radius aren't listed. This is the highest beside each site.

| Nearest site | ELF | Fractional position | Distance (Å) | Next nearest | Its distance (Å) |
| --- | --- | --- | --- | --- | --- |
| I4 | 0.92 | 0.000 0.700 0.175 | 0.99 | Cu1 | 3.16 |
| I8 | 0.91 | 0.786 0.750 0.562 | 1.09 | Li | 1.86 |
| I1 | 0.91 | 0.500 0.300 0.481 | 0.95 | Ag2 | 2.70 |
| I6 | 0.90 | 0.500 0.950 0.162 | 0.96 | Ga2 | 3.04 |
| I7 | 0.90 | 0.286 0.375 0.956 | 1.00 | Na2 | 2.34 |
| I9 | 0.90 | 0.000 0.650 0.875 | 1.07 | Na2 | 2.07 |
| I12 | 0.90 | 0.500 0.075 0.619 | 1.09 | Li | 1.88 |
| I10 | 0.89 | 0.821 0.775 0.675 | 0.99 | Li | 2.12 |
| I3 | 0.89 | 0.000 0.750 0.356 | 0.88 | Ag1 | 1.99 |
| I11 | 0.89 | 0.321 0.300 0.819 | 1.05 | Na2 | 2.17 |
| I5 | 0.89 | 0.321 0.125 0.300 | 0.88 | Ag1 | 2.01 |
| I2 | 0.89 | 0.107 0.850 0.000 | 0.91 | Ag3 | 2.18 |
| Ag2 | 0.63 | 0.071 0.275 0.556 | 0.53 | I12 | 2.49 |
| Ag1 | 0.62 | 0.000 0.850 0.306 | 0.50 | I3 | 2.37 |
| Ag3 | 0.62 | 0.500 0.800 0.950 | 0.52 | I7 | 2.90 |

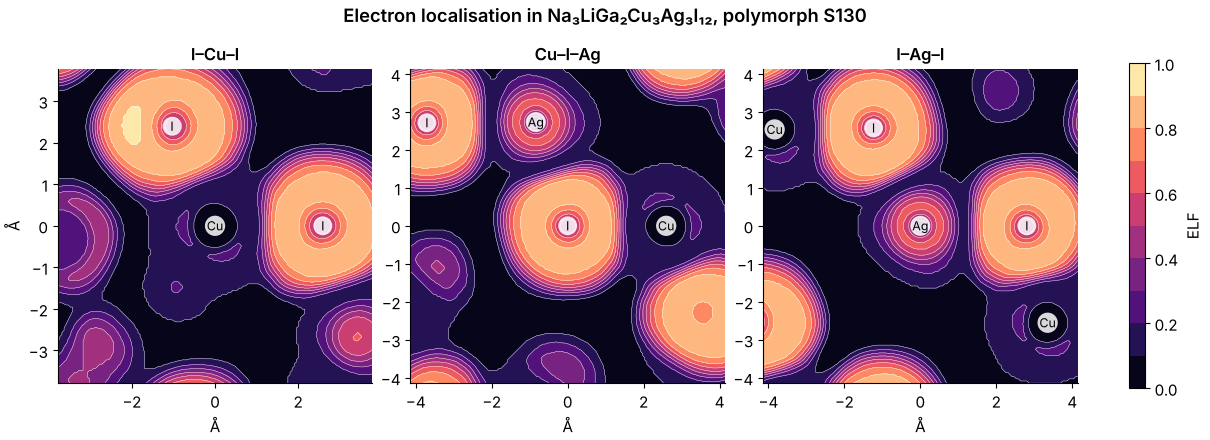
The electron localisation function of the valence electrons in planes through I–Cu–I, Cu–I–Ag and I–Ag–I. Atoms within 0.35 Å of a plane are labelled, and values inside their cores mean nothing. Any specks or ragged edges where the density is low are numerical noise.

VASP averages an electron's electrostatic energy in the smooth density over a small sphere round each nucleus. Between atoms of one element, a lower energy tends to bind the core electrons more tightly. It isn't a core level, which also feels exchange and correlation, and the true shape of the atom's own shells inside its sphere. So calculated core levels can split by more or less. These are VASP's values in eV, with the atoms in order of atomic number.

```
 average (electrostatic) potential at core
       1 -43.3225       2 -50.9025       3 -50.9003       4 -50.9854       5 -60.0819
       6 -60.0732       7 -60.3596       8-117.7138       9-117.7885      10 -95.2973
      11 -95.3555      12 -95.4637      13 -97.7087      14 -97.7599      15 -97.7086
      16 -97.4932      17 -97.5519      18 -97.6373      19 -97.1835      20 -97.2612
      21 -97.4218      22 -97.1388      23 -97.1523      24 -97.2395
```

| Site | Energy at the core (eV) | Below the element's mean (eV) | Madelung potential of the Bader charges (V) | Of the nominal charges (V) |
| --- | --- | --- | --- | --- |
| Na1 | -50.903 | -0.03 | -5.39 | -7.74 |
| Na2 | -50.900 | -0.03 | -5.67 | -7.59 |
| Na3 | -50.985 | +0.06 | -5.26 | -7.59 |
| Li | -43.322 | 0.00 | -6.63 | -8.57 |
| Ga1 | -117.714 | -0.04 | -2.78 | -5.16 |
| Ga2 | -117.788 | +0.04 | -2.74 | -4.80 |
| Cu1 | -60.082 | -0.09 | -4.21 | -9.31 |
| Cu2 | -60.073 | -0.10 | -4.69 | -10.22 |
| Cu3 | -60.360 | +0.19 | -4.35 | -8.94 |
| Ag1 | -95.297 | -0.07 | -4.05 | -9.09 |
| Ag2 | -95.356 | -0.02 | -3.61 | -7.70 |
| Ag3 | -95.464 | +0.09 | -3.47 | -8.00 |
| I1 | -97.709 | +0.27 | +2.20 | +8.33 |
| I2 | -97.760 | +0.32 | +3.50 | +8.55 |
| I3 | -97.709 | +0.27 | +1.90 | +7.79 |
| I4 | -97.493 | +0.06 | +2.56 | +8.15 |
| I5 | -97.552 | +0.11 | +1.74 | +7.62 |
| I6 | -97.637 | +0.20 | +3.15 | +7.98 |
| I7 | -97.183 | -0.25 | +5.01 | +8.32 |
| I8 | -97.261 | -0.18 | +4.56 | +8.01 |
| I9 | -97.422 | -0.02 | +6.29 | +8.42 |
| I10 | -97.139 | -0.30 | +8.36 | +8.12 |
| I11 | -97.152 | -0.29 | +8.21 | +8.20 |
| I12 | -97.240 | -0.20 | +6.17 | +8.11 |

The Madelung potentials are Ewald sums over point charges at the other nuclei. A higher one binds electrons more tightly, but it leaves out the atom's own charge and the shapes of its neighbours, so it need not follow small shifts. Their energy, E = ½ Σ qV, is -1.39 eV per atom with the Bader charges and -4.01 with the nominal ones.

## Thermal expansion and heat capacity of polymorph S130

The phonons here are calculated in the learned interatomic potential that was used for the structure search.

A harmonic crystal doesn't expand. A real one does because its frequencies change with strain, so that straining it can lower the phonons' free energy at the cost of some elastic energy. Two routes are taken. The first expands to first order about the static structure, which gives every direction. The second finds the least of the free energy over several volumes, which also gives the bulk modulus against temperature, but it keeps the static shape of the cell at each volume. Neither includes the change of frequency that the phonons' own amplitudes bring.

### Polymorph S130

The structure (Pm, 24 atoms) was taken from DFT and relaxed again in the learned potential, since phonons need a structure at rest in the forces that are used. Its volume went from 30.147 to 29.891 Å³ per atom, a change of −0.8%, and the furthest that an atom moved within the cell was 0.654 Å. The conventional cell is then a = 6.330, b = 4.328 and c = 26.224 Å, with α = 90.0°, β = 93.1° and γ = 90.0°.

The force constants come from moving each of the 24 atoms of the primitive cell by ±0.02 Å along three axes, in a supercell of 1560 atoms whose shortest repeat is 36.9 Å. On a mesh of 18×12×4 wave vectors, which avoids Γ, the frequencies reach 7.16 THz and average 2.66 THz. The lowest is 0.13 THz, so none is imaginary.

The mesh's modes are spread as follows, per atom of the crystal. Each mode is divided among the elements by their shares of its kinetic energy.

| Frequency (THz) | All | Li | Na | Cu | Ga | Ag | I |
| --- | --- | --- | --- | --- | --- | --- | --- |
| 0.00 to 0.24 | 0.0014 | 0.0000 | 0.0000 | 0.0001 | 0.0001 | 0.0002 | 0.0009 |
| 0.24 to 0.48 | 0.0127 | 0.0000 | 0.0003 | 0.0011 | 0.0008 | 0.0023 | 0.0082 |
| 0.48 to 0.72 | 0.0832 | 0.0001 | 0.0009 | 0.0042 | 0.0087 | 0.0282 | 0.0411 |
| 0.72 to 0.95 | 0.1990 | 0.0005 | 0.0020 | 0.0152 | 0.0278 | 0.0612 | 0.0924 |
| 0.95 to 1.19 | 0.2263 | 0.0009 | 0.0036 | 0.0262 | 0.0285 | 0.0540 | 0.1130 |
| 1.19 to 1.43 | 0.2316 | 0.0008 | 0.0059 | 0.0301 | 0.0252 | 0.0335 | 0.1361 |
| 1.43 to 1.67 | 0.2268 | 0.0007 | 0.0067 | 0.0231 | 0.0198 | 0.0202 | 0.1563 |
| 1.67 to 1.91 | 0.2057 | 0.0007 | 0.0050 | 0.0134 | 0.0189 | 0.0152 | 0.1525 |
| 1.91 to 2.15 | 0.1478 | 0.0005 | 0.0034 | 0.0063 | 0.0143 | 0.0112 | 0.1122 |
| 2.15 to 2.39 | 0.1455 | 0.0001 | 0.0022 | 0.0062 | 0.0263 | 0.0168 | 0.0940 |
| 2.39 to 2.62 | 0.1210 | 0.0001 | 0.0016 | 0.0086 | 0.0102 | 0.0260 | 0.0745 |
| 2.62 to 2.86 | 0.1372 | 0.0002 | 0.0023 | 0.0137 | 0.0075 | 0.0288 | 0.0848 |
| 2.86 to 3.10 | 0.1474 | 0.0001 | 0.0022 | 0.0146 | 0.0136 | 0.0281 | 0.0888 |
| 3.10 to 3.34 | 0.0854 | 0.0000 | 0.0009 | 0.0150 | 0.0133 | 0.0184 | 0.0378 |
| 3.34 to 3.58 | 0.0553 | 0.0001 | 0.0002 | 0.0077 | 0.0010 | 0.0088 | 0.0375 |
| 3.58 to 3.82 | 0.1336 | 0.0002 | 0.0264 | 0.0148 | 0.0192 | 0.0145 | 0.0586 |
| 3.82 to 4.06 | 0.2224 | 0.0006 | 0.1028 | 0.0439 | 0.0078 | 0.0031 | 0.0642 |
| 4.06 to 4.29 | 0.2807 | 0.0038 | 0.1077 | 0.0752 | 0.0043 | 0.0024 | 0.0873 |
| 4.29 to 4.53 | 0.1386 | 0.0048 | 0.0350 | 0.0489 | 0.0021 | 0.0011 | 0.0468 |
| 4.53 to 4.77 | 0.0463 | 0.0065 | 0.0259 | 0.0060 | 0.0005 | 0.0003 | 0.0071 |
| 4.77 to 5.01 | 0.0303 | 0.0068 | 0.0213 | 0.0002 | 0.0002 | 0.0002 | 0.0016 |
| 5.01 to 5.25 | 0.0177 | 0.0067 | 0.0099 | 0.0001 | 0.0000 | 0.0001 | 0.0010 |
| 5.25 to 5.49 | 0.0100 | 0.0072 | 0.0023 | 0.0000 | 0.0000 | 0.0000 | 0.0004 |
| 5.49 to 5.73 | 0.0108 | 0.0095 | 0.0008 | 0.0000 | 0.0000 | 0.0000 | 0.0005 |
| 5.73 to 5.97 | 0.0123 | 0.0110 | 0.0008 | 0.0000 | 0.0000 | 0.0001 | 0.0005 |
| 5.97 to 6.20 | 0.0086 | 0.0076 | 0.0005 | 0.0001 | 0.0000 | 0.0001 | 0.0003 |
| 6.20 to 6.44 | 0.0147 | 0.0129 | 0.0011 | 0.0001 | 0.0000 | 0.0001 | 0.0005 |
| 6.44 to 6.68 | 0.0126 | 0.0108 | 0.0012 | 0.0001 | 0.0000 | 0.0001 | 0.0005 |
| 6.68 to 6.92 | 0.0156 | 0.0141 | 0.0010 | 0.0001 | 0.0000 | 0.0001 | 0.0004 |
| 6.92 to 7.16 | 0.0195 | 0.0178 | 0.0012 | 0.0001 | 0.0000 | 0.0001 | 0.0004 |

#### Heat capacity and entropy

With x = hν/kT, a mode adds k·x²eˣ/(eˣ − 1)² to the heat capacity, k[x/(eˣ − 1) − ln(1 − e⁻ˣ)] to the entropy, and hν/2 + kT ln(1 − e⁻ˣ) to the free energy. These are averaged over the mesh, and given per atom. The mean square frequency is 9.11 THz², which corresponds to a Debye temperature of (h/k)·√(5⟨ν²⟩/3) = 187 K.

| T (K) | Free energy (meV) | Energy (meV) | Entropy (k) | Cv (k) | Cv (J/(g K)) |
| --- | --- | --- | --- | --- | --- |
| 0 | 16.49 | 16.49 | 0.0000 | 0.0000 | 0.0000 |
| 30 | 15.88 | 17.69 | 0.6994 | 1.1425 | 0.1012 |
| 40 | 15.11 | 18.84 | 1.0825 | 1.5253 | 0.1351 |
| 50 | 14.02 | 20.30 | 1.4569 | 1.8290 | 0.1620 |
| 75 | 9.94 | 24.82 | 2.3011 | 2.3135 | 0.2050 |
| 100 | 4.21 | 30.10 | 3.0047 | 2.5642 | 0.2272 |
| 125 | −2.92 | 35.79 | 3.5932 | 2.7031 | 0.2395 |
| 150 | −11.21 | 41.71 | 4.0940 | 2.7863 | 0.2468 |
| 200 | −30.69 | 53.93 | 4.9094 | 2.8753 | 0.2547 |
| 250 | −53.28 | 66.42 | 5.5562 | 2.9187 | 0.2586 |
| 300 | −78.40 | 79.05 | 6.0907 | 2.9430 | 0.2607 |
| 350 | −105.65 | 91.77 | 6.5456 | 2.9579 | 0.2620 |
| 400 | −134.73 | 104.53 | 6.9412 | 2.9676 | 0.2629 |
| 450 | −165.40 | 117.34 | 7.2912 | 2.9743 | 0.2635 |
| 500 | −197.50 | 130.16 | 7.6048 | 2.9792 | 0.2639 |
| 600 | −265.45 | 155.86 | 8.1486 | 2.9855 | 0.2645 |
| 700 | −337.70 | 181.61 | 8.6091 | 2.9893 | 0.2648 |
| 800 | −413.65 | 207.38 | 9.0085 | 2.9918 | 0.2650 |
| 900 | −492.83 | 233.17 | 9.3609 | 2.9935 | 0.2652 |
| 1000 | −574.88 | 258.97 | 9.6764 | 2.9948 | 0.2653 |

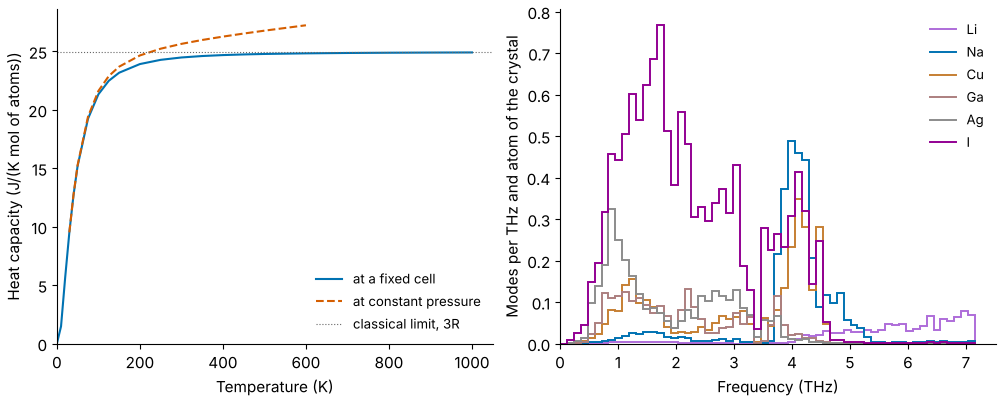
The lattice's heat capacity in S130 (left), and the density of the phonons from which it comes, divided among the elements by their shares of each mode's kinetic energy (right). The curve at constant pressure ends before the strain from warming passes 1.7% in the mean or 3% in one direction.

#### Stiffness

The cell was strained by ±0.6% in each of the six Voigt directions, with shears as engineering strains, and its atoms were relaxed each time. x, y and z are the Cartesian axes in which the conventional cell's unit vectors are a = (−1.000, 0.000, 0.000), b = (0.000, 1.000, 0.000), c = (0.055, 0.000, −0.999). Stresses are in GPa, and positive in tension.

| Strain | xx | yy | zz | yz | xz | xy | Energy (meV/atom) | Largest shift (Å) |
| --- | --- | --- | --- | --- | --- | --- | --- | --- |
| +xx | 0.200 | 0.104 | 0.091 | 0.000 | 0.001 | 0.000 | 0.114 | 0.024 |
| −xx | −0.212 | −0.110 | −0.098 | 0.000 | −0.001 | 0.000 | 0.119 | 0.024 |
| +yy | 0.105 | 0.251 | 0.106 | 0.000 | −0.005 | 0.000 | 0.143 | 0.015 |
| −yy | −0.109 | −0.260 | −0.112 | 0.000 | 0.005 | 0.000 | 0.146 | 0.015 |
| +zz | 0.091 | 0.105 | 0.218 | 0.000 | −0.007 | 0.000 | 0.123 | 0.049 |
| −zz | −0.098 | −0.111 | −0.232 | 0.000 | 0.005 | 0.000 | 0.129 | 0.045 |
| +yz | −0.001 | −0.001 | 0.000 | 0.040 | 0.000 | −0.002 | 0.023 | 0.027 |
| −yz | −0.001 | −0.001 | 0.000 | −0.040 | 0.000 | 0.002 | 0.023 | 0.027 |
| +xz | 0.001 | −0.006 | −0.007 | 0.000 | 0.062 | 0.000 | 0.035 | 0.018 |
| −xz | −0.002 | 0.005 | 0.005 | 0.000 | −0.063 | 0.000 | 0.036 | 0.017 |
| +xy | −0.001 | 0.000 | −0.001 | −0.002 | 0.000 | 0.067 | 0.039 | 0.014 |
| −xy | −0.001 | 0.000 | −0.001 | 0.002 | 0.000 | −0.067 | 0.039 | 0.014 |

Each column of the stiffness is the difference between two such stresses over 0.012. So C₁₁ = (0.200 − (−0.212))/0.012 = 34.3 GPa. Making the matrix symmetric and giving it the relaxed structure's symmetry changes no entry by more than 0.1 GPa.

| C (GPa) | xx | yy | zz | yz | xz | xy |
| --- | --- | --- | --- | --- | --- | --- |
| xx | 34.3 | 17.8 | 15.7 | 0.0 | 0.2 | 0.0 |
| yy | 17.8 | 42.5 | 18.1 | 0.0 | −0.8 | 0.0 |
| zz | 15.7 | 18.1 | 37.5 | 0.0 | −1.0 | 0.0 |
| yz | 0.0 | 0.0 | 0.0 | 6.7 | 0.0 | −0.3 |
| xz | 0.2 | −0.8 | −1.0 | 0.0 | 10.4 | 0.0 |
| xy | 0.0 | 0.0 | 0.0 | −0.3 | 0.0 | 11.2 |

Its least eigenvalue is 6.7 GPa, so it resists every strain. Its inverse is the compliance S, and one over the sum of S's upper left nine entries is the static bulk modulus under even pressure, 23.9 GPa.

#### Grüneisen parameters

The force constants were calculated again in each of the twelve strained cells. A mode with eigenvector e and angular frequency ω then has γᵢ = −⟨e|∂D/∂εᵢ|e⟩/(2ω²) = −∂ln ω/∂εᵢ, where D is the dynamical matrix, and its volume parameter is the mean of γ along x, y and z. The optical modes at Γ are these. Each tensor is given the relaxed structure's symmetry, since a supercell can have less. Modes within 0.005 THz share their mean. No separate long-range electric term is added to the phonons, so the splitting of longitudinal from transverse optical modes is missing at Γ and rough near it.

| Mode | THz | Mostly | γ xx | γ yy | γ zz | γ volume |
| --- | --- | --- | --- | --- | --- | --- |
| 4 | 0.40 | I 64% | 4.98 | 4.61 | 1.75 | 3.78 |
| 5 | 0.48 | I 67% | 2.53 | 1.18 | 0.76 | 1.49 |
| 6 | 0.49 | I 55% | 1.08 | 0.91 | 2.77 | 1.59 |
| 7 | 0.52 | I 61% | 3.95 | 0.98 | 1.26 | 2.06 |
| 8 | 0.74 | I 53% | 1.93 | 0.97 | 4.16 | 2.35 |
| 9 | 0.75 | I 53% | 1.66 | 0.08 | −0.78 | 0.32 |
| 10 | 0.89 | I 66% | 1.68 | 3.02 | 2.50 | 2.40 |
| 11 | 0.90 | I 56% | 0.22 | 1.37 | 1.64 | 1.07 |
| 12 | 0.97 | I 68% | 1.11 | 1.00 | 0.69 | 0.93 |
| 13 | 1.00 | I 51% | −0.80 | 0.82 | 0.75 | 0.26 |
| 14 | 1.09 | I 59% | 3.01 | 1.80 | 2.67 | 2.50 |
| 15 | 1.10 | I 52% | 0.12 | 2.51 | 1.98 | 1.54 |
| 16 | 1.10 | I 50% | 0.12 | 2.51 | 1.98 | 1.54 |
| 17 | 1.12 | I 41% | −0.10 | 0.48 | 1.14 | 0.51 |
| 18 | 1.17 | I 50% | 1.04 | 1.15 | 1.48 | 1.22 |
| 19 | 1.24 | I 61% | −0.30 | 0.98 | 0.88 | 0.52 |
| 20 | 1.24 | I 55% | −0.30 | 0.98 | 0.88 | 0.52 |
| 21 | 1.30 | I 74% | 1.45 | 2.49 | 2.76 | 2.23 |
| 22 | 1.36 | I 50% | −0.66 | 0.86 | 0.90 | 0.37 |
| 23 | 1.37 | I 56% | 1.72 | 3.21 | 3.28 | 2.74 |
| 24 | 1.54 | I 80% | 0.68 | 2.17 | 1.91 | 1.59 |
| 25 | 1.54 | I 69% | 0.68 | 2.17 | 1.91 | 1.59 |
| 26 | 1.57 | I 80% | 1.28 | 0.36 | 0.32 | 0.65 |
| 27 | 1.64 | I 60% | 1.70 | 0.81 | 2.00 | 1.50 |
| 28 | 1.70 | I 70% | 2.29 | 2.80 | 3.72 | 2.94 |
| 29 | 1.73 | I 54% | 1.44 | 0.82 | 1.77 | 1.34 |
| 30 | 1.82 | I 82% | 0.99 | 0.06 | −0.04 | 0.33 |
| 31 | 1.94 | I 80% | 0.53 | 1.77 | 2.39 | 1.56 |
| 32 | 2.05 | I 65% | 0.99 | 0.89 | 0.38 | 0.75 |
| 33 | 2.11 | I 57% | 0.05 | 1.58 | 2.30 | 1.31 |
| 34 | 2.17 | Ga 62% | 3.59 | 3.32 | 5.33 | 4.08 |
| 35 | 2.22 | I 56% | 1.23 | 1.42 | 1.56 | 1.40 |
| 36 | 2.22 | I 58% | 1.23 | 1.42 | 1.56 | 1.40 |
| 37 | 2.38 | I 69% | 0.83 | 1.76 | 1.06 | 1.22 |
| 38 | 2.44 | I 72% | 2.15 | 2.31 | 1.27 | 1.91 |
| 39 | 2.51 | I 62% | 1.12 | 2.38 | 2.31 | 1.94 |
| 40 | 2.53 | I 56% | 2.17 | 2.39 | 4.09 | 2.88 |
| 41 | 2.69 | I 72% | 1.28 | 2.67 | 1.93 | 1.96 |
| 42 | 2.74 | I 64% | 0.77 | 2.66 | 2.35 | 1.93 |
| 43 | 2.85 | I 67% | 0.57 | 1.82 | 1.42 | 1.27 |
| 44 | 2.97 | I 69% | −0.20 | 2.40 | 2.59 | 1.60 |
| 45 | 3.15 | I 50% | 1.69 | 1.22 | 1.61 | 1.51 |
| 46 | 3.15 | I 55% | 1.69 | 1.22 | 1.61 | 1.51 |
| 47 | 3.20 | I 51% | 1.29 | 2.25 | 2.33 | 1.96 |
| 48 | 3.39 | I 36% | 1.26 | 1.73 | 1.61 | 1.53 |
| 49 | 3.50 | Cu 52% | 2.56 | 2.75 | 1.60 | 2.30 |
| 50 | 3.51 | I 83% | 1.20 | 1.55 | 1.10 | 1.28 |
| 51 | 3.65 | I 56% | 1.63 | 2.24 | 1.25 | 1.70 |
| 52 | 3.69 | Na 91% | 0.45 | 3.21 | 5.85 | 3.17 |
| 53 | 3.76 | Na 92% | 0.41 | 2.45 | 3.90 | 2.25 |
| 54 | 3.80 | Ga 58% | 3.03 | 1.76 | 2.14 | 2.31 |
| 55 | 3.92 | Na 87% | 0.89 | 3.17 | 4.32 | 2.79 |
| 56 | 3.93 | Cu 48% | 2.24 | 2.17 | 2.13 | 2.18 |
| 57 | 3.94 | Cu 52% | 2.24 | 2.17 | 2.13 | 2.18 |
| 58 | 3.96 | Na 81% | 7.90 | −0.35 | −0.61 | 2.31 |
| 59 | 4.07 | I 46% | 1.28 | 1.96 | 1.55 | 1.60 |
| 60 | 4.13 | Cu 51% | 1.64 | 1.40 | 1.40 | 1.48 |
| 61 | 4.15 | Cu 47% | 4.76 | 1.19 | 0.85 | 2.26 |
| 62 | 4.16 | Na 72% | 4.76 | 1.19 | 0.85 | 2.26 |
| 63 | 4.25 | Na 49% | 2.98 | 1.60 | 1.46 | 2.01 |
| 64 | 4.26 | Na 59% | 5.53 | 0.90 | 0.87 | 2.43 |
| 65 | 4.31 | Na 44% | 1.06 | 2.73 | 2.82 | 2.20 |
| 66 | 4.49 | Cu 51% | 1.10 | 1.79 | 1.30 | 1.40 |
| 67 | 4.56 | Cu 43% | 0.52 | 2.05 | 1.76 | 1.44 |
| 68 | 4.64 | Li 52% | −3.32 | 2.15 | 1.87 | 0.23 |
| 69 | 4.91 | Na 69% | −1.28 | 2.30 | 1.74 | 0.92 |
| 70 | 5.20 | Na 81% | 0.49 | 2.33 | 2.23 | 1.68 |
| 71 | 5.65 | Li 95% | 1.35 | 3.76 | 2.96 | 2.69 |
| 72 | 7.13 | Li 91% | 0.47 | 2.77 | 1.44 | 1.56 |

Over the whole mesh, with the branches numbered by frequency at each wave vector:

| Branch | Range (THz) | Mean γ | Its standard deviation | Heat capacity at 300 K (k) | Mostly |
| --- | --- | --- | --- | --- | --- |
| 1 | 0.13 to 0.75 | 2.93 | 2.11 | 0.999 | I 44% |
| 2 | 0.14 to 0.83 | 1.37 | 1.51 | 0.999 | I 46% |
| 3 | 0.27 to 0.89 | 0.67 | 0.95 | 0.999 | I 48% |
| 4 | 0.34 to 0.92 | 0.91 | 0.81 | 0.999 | I 47% |
| 5 | 0.43 to 0.94 | 0.78 | 0.77 | 0.999 | I 47% |
| 6 | 0.52 to 0.97 | 0.60 | 0.89 | 0.998 | I 46% |
| 7 | 0.55 to 1.01 | 0.98 | 0.67 | 0.998 | I 49% |
| 8 | 0.69 to 1.11 | 0.95 | 0.59 | 0.998 | I 49% |
| 9 | 0.72 to 1.18 | 1.05 | 0.49 | 0.998 | I 48% |
| 10 | 0.78 to 1.20 | 1.07 | 0.48 | 0.998 | I 51% |
| 11 | 0.91 to 1.24 | 0.99 | 0.51 | 0.997 | I 51% |
| 12 | 0.95 to 1.27 | 0.95 | 0.49 | 0.997 | I 54% |
| 13 | 0.98 to 1.31 | 1.00 | 0.42 | 0.997 | I 57% |
| 14 | 1.05 to 1.34 | 1.13 | 0.43 | 0.997 | I 55% |
| 15 | 1.08 to 1.39 | 1.35 | 0.49 | 0.997 | I 56% |
| 16 | 1.12 to 1.47 | 1.30 | 0.40 | 0.996 | I 57% |
| 17 | 1.14 to 1.52 | 1.64 | 0.58 | 0.996 | I 62% |
| 18 | 1.18 to 1.54 | 1.44 | 0.42 | 0.996 | I 66% |
| 19 | 1.24 to 1.59 | 1.52 | 0.37 | 0.996 | I 66% |
| 20 | 1.26 to 1.66 | 1.66 | 0.50 | 0.995 | I 67% |
| 21 | 1.31 to 1.71 | 1.62 | 0.37 | 0.995 | I 70% |
| 22 | 1.36 to 1.73 | 1.60 | 0.46 | 0.995 | I 70% |
| 23 | 1.38 to 1.76 | 1.52 | 0.35 | 0.994 | I 72% |
| 24 | 1.50 to 1.79 | 1.64 | 0.33 | 0.994 | I 74% |
| 25 | 1.55 to 1.81 | 1.66 | 0.36 | 0.994 | I 76% |
| 26 | 1.58 to 1.86 | 1.69 | 0.39 | 0.994 | I 75% |
| 27 | 1.64 to 1.90 | 1.92 | 0.45 | 0.993 | I 71% |
| 28 | 1.69 to 1.96 | 1.85 | 0.41 | 0.993 | I 72% |
| 29 | 1.73 to 2.06 | 1.75 | 0.32 | 0.992 | I 75% |
| 30 | 1.82 to 2.10 | 1.62 | 0.40 | 0.992 | I 77% |
| 31 | 1.85 to 2.19 | 1.80 | 0.23 | 0.991 | I 77% |
| 32 | 2.03 to 2.21 | 1.78 | 0.34 | 0.991 | I 75% |
| 33 | 2.08 to 2.25 | 1.83 | 0.60 | 0.990 | I 70% |
| 34 | 2.14 to 2.40 | 1.73 | 0.76 | 0.989 | I 61% |
| 35 | 2.21 to 2.50 | 1.86 | 0.49 | 0.989 | I 60% |
| 36 | 2.24 to 2.60 | 1.49 | 0.48 | 0.988 | I 60% |
| 37 | 2.36 to 2.66 | 1.76 | 0.42 | 0.987 | I 64% |
| 38 | 2.43 to 2.72 | 1.77 | 0.46 | 0.986 | I 61% |
| 39 | 2.49 to 2.78 | 2.04 | 0.29 | 0.985 | I 63% |
| 40 | 2.55 to 2.83 | 1.69 | 0.17 | 0.985 | I 66% |
| 41 | 2.63 to 2.88 | 1.76 | 0.32 | 0.984 | I 61% |
| 42 | 2.75 to 3.00 | 1.92 | 0.27 | 0.983 | I 62% |
| 43 | 2.79 to 3.05 | 1.63 | 0.29 | 0.982 | I 60% |
| 44 | 2.83 to 3.10 | 1.66 | 0.24 | 0.981 | I 60% |
| 45 | 2.98 to 3.15 | 1.65 | 0.32 | 0.980 | I 56% |
| 46 | 3.06 to 3.21 | 1.48 | 0.23 | 0.979 | I 53% |
| 47 | 3.12 to 3.29 | 1.58 | 0.24 | 0.978 | I 40% |
| 48 | 3.26 to 3.60 | 1.44 | 0.14 | 0.975 | I 66% |
| 49 | 3.49 to 3.71 | 1.61 | 0.33 | 0.973 | I 67% |
| 50 | 3.52 to 3.79 | 1.83 | 0.27 | 0.972 | I 51% |
| 51 | 3.66 to 3.82 | 2.08 | 0.41 | 0.970 | I 40% |
| 52 | 3.70 to 3.87 | 2.09 | 0.49 | 0.970 | I 37% |
| 53 | 3.76 to 3.96 | 2.17 | 0.25 | 0.969 | Na 50% |
| 54 | 3.80 to 4.00 | 2.24 | 0.23 | 0.968 | Na 55% |
| 55 | 3.89 to 4.02 | 2.32 | 0.29 | 0.967 | Na 54% |
| 56 | 3.91 to 4.05 | 2.29 | 0.29 | 0.967 | Na 43% |
| 57 | 3.92 to 4.08 | 2.23 | 0.25 | 0.966 | Na 42% |
| 58 | 3.96 to 4.11 | 2.14 | 0.27 | 0.966 | Na 42% |
| 59 | 4.05 to 4.14 | 2.07 | 0.22 | 0.965 | I 35% |
| 60 | 4.09 to 4.16 | 2.15 | 0.21 | 0.964 | I 34% |
| 61 | 4.12 to 4.21 | 2.18 | 0.19 | 0.964 | Na 45% |
| 62 | 4.16 to 4.25 | 2.20 | 0.25 | 0.963 | Na 36% |
| 63 | 4.20 to 4.31 | 2.18 | 0.20 | 0.962 | Na 37% |
| 64 | 4.25 to 4.36 | 2.19 | 0.24 | 0.962 | Na 46% |
| 65 | 4.28 to 4.46 | 2.19 | 0.23 | 0.961 | Na 46% |
| 66 | 4.33 to 4.53 | 1.62 | 0.36 | 0.959 | Cu 40% |
| 67 | 4.43 to 4.58 | 1.68 | 0.28 | 0.958 | Cu 43% |
| 68 | 4.47 to 4.88 | 1.80 | 0.32 | 0.956 | Na 47% |
| 69 | 4.52 to 5.26 | 1.45 | 0.32 | 0.951 | Na 77% |
| 70 | 4.65 to 6.06 | 1.64 | 0.91 | 0.942 | Li 71% |
| 71 | 5.22 to 6.64 | 0.96 | 0.86 | 0.925 | Li 88% |
| 72 | 6.57 to 7.16 | 1.66 | 0.37 | 0.905 | Li 90% |

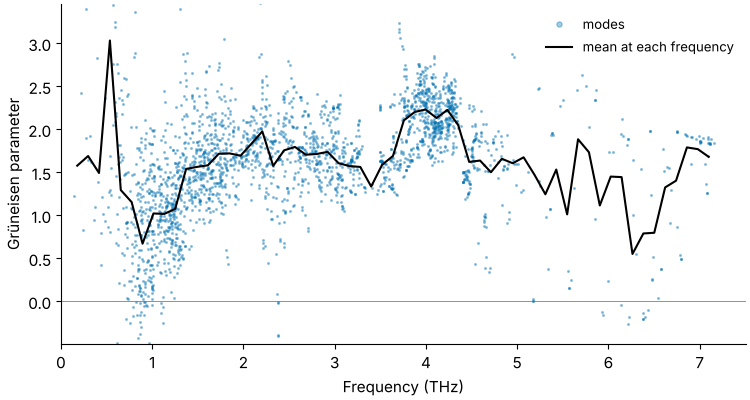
The volume Grüneisen parameters of 2,500 modes of S130 picked at random from the mesh, of which 25 lie outside the plot. A positive one softens as the crystal swells. Modes with a negative one hold 1.9% of the heat capacity at 300 K.

#### Expansion to first order

Warming at a fixed cell builds up a thermal pressure, positive in compression, whose slope with temperature is Σ c·γᵢ/V over the modes, where c is a mode's heat capacity. Letting the cell yield turns that into α = S·Σ c·γ/V. At 300 K, Cv = 2.9430 k per atom and V = 29.891 Å³ per atom, so Cv/V = 1.3593 MPa/K.

| Direction | γ, weighted by heat capacity | Thermal pressure's slope (MPa/K) | α (10⁻⁶/K) |
| --- | --- | --- | --- |
| xx | 1.355 | 1.843 | 18.04 |
| yy | 1.799 | 2.445 | 31.94 |
| zz | 1.795 | 2.440 | 41.75 |
| yz | 0.000 | 0.000 | 0.00 |
| xz | −0.139 | −0.189 | −12.01 |
| xy | 0.000 | 0.000 | 0.00 |

The first three add up to a volume coefficient of 91.7×10⁻⁶/K, and the shears are engineering strains. The tensor's principal values are 16.6, 31.9, 43.2×10⁻⁶/K. Zero-point motion alone swells the static cell by 0.64% in volume. The heat capacity at constant pressure adds T·V·α·C·α, which is 0.1400 k per atom at 300 K.

| T (K) | γ = αBV/Cv | α along a (10⁻⁶/K) | along b | along c | α volume | Volume over the static one (%) | Cp (J/(K mol of atoms)) |
| --- | --- | --- | --- | --- | --- | --- | --- |
| 30 | 1.403 | 3.31 | 9.76 | 18.43 | 31.03 | 0.674 | 9.514 |
| 40 | 1.470 | 6.33 | 14.01 | 23.57 | 43.41 | 0.711 | 12.719 |
| 50 | 1.514 | 8.98 | 17.55 | 27.59 | 53.60 | 0.760 | 15.275 |
| 75 | 1.567 | 13.25 | 23.49 | 33.98 | 70.18 | 0.917 | 19.407 |
| 100 | 1.587 | 15.31 | 26.74 | 37.29 | 78.79 | 1.104 | 21.607 |
| 125 | 1.597 | 16.38 | 28.61 | 39.13 | 83.55 | 1.307 | 22.878 |
| 150 | 1.602 | 16.98 | 29.75 | 40.24 | 86.39 | 1.520 | 23.683 |
| 200 | 1.607 | 17.60 | 30.98 | 41.43 | 89.42 | 1.961 | 24.644 |
| 250 | 1.609 | 17.88 | 31.59 | 42.01 | 90.90 | 2.412 | 25.220 |
| 300 | 1.610 | 18.04 | 31.94 | 42.33 | 91.73 | 2.869 | 25.633 |
| 350 | 1.611 | 18.14 | 32.15 | 42.53 | 92.23 | 3.329 | 25.966 |
| 400 | 1.611 | 18.20 | 32.29 | 42.66 | 92.56 | 3.791 | 26.254 |
| 450 | 1.612 | 18.24 | 32.38 | 42.75 | 92.79 | 4.254 | 26.516 |
| 500 | 1.612 | 18.27 | 32.45 | 42.82 | 92.95 | 4.718 | 26.762 |
| 600 | 1.612 | 18.31 | 32.54 | 42.90 | 93.17 | 5.649 | 27.224 |

Under 30 K the mesh is too coarse for the few modes that count. By 700 K the strain from warming has passed 1.7% in the mean or 3% in one direction, and a theory of first order gives no value.

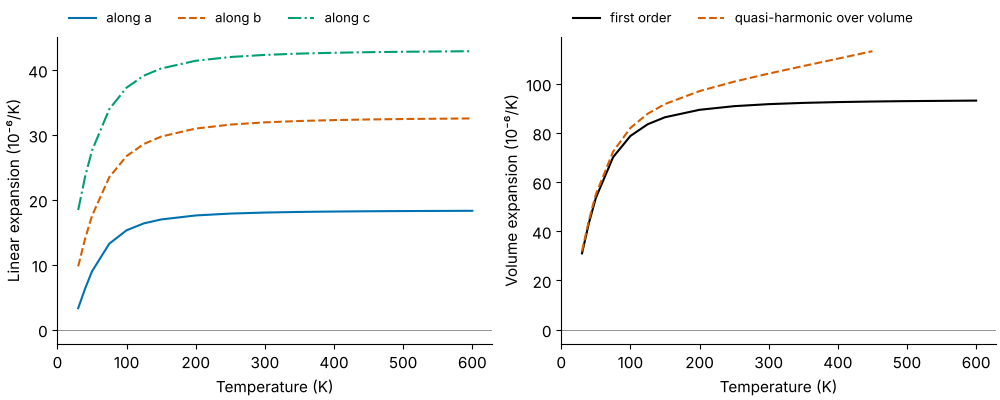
The coefficients of thermal expansion of S130, along the conventional cell's axes to first order (left) and of its volume (right). The first-order curves end before the strain from warming passes 1.7% in the mean or 3% in one direction. The quasi-harmonic curve ends where its least free energy leaves the volumes in the fit, or at 1,000 K.

#### The quasi-harmonic approximation over volume

At each of these volumes the cell's shape and the atoms were relaxed in the static potential, and the phonons were calculated again. Energies are in meV per atom, the static one being measured from the static minimum.

| Change (%) | Volume (Å³/atom) | Static energy | Static pressure (GPa) | Lowest mode (THz) | Mean (THz) | Phonons' free energy at 0 K | 300 K | 600 K | 900 K | In the fit |
| --- | --- | --- | --- | --- | --- | --- | --- | --- | --- | --- |
| −3.5 | 28.845 | 3.01 | 0.964 | 0.14 | 2.831 | 17.56 | −73.83 | −256.46 | −479.38 | yes |
| −2.0 | 29.293 | 0.94 | 0.519 | 0.14 | 2.756 | 17.10 | −75.76 | −260.25 | −485.05 | yes |
| −1.0 | 29.592 | 0.23 | 0.249 | 0.14 | 2.707 | 16.79 | −77.08 | −262.84 | −488.93 | yes |
| 0.0 | 29.891 | 0.00 | 0.000 | 0.13 | 2.658 | 16.49 | −78.40 | −265.45 | −492.82 | yes |
| 1.0 | 30.190 | 0.22 | −0.228 | 0.13 | 2.614 | 16.22 | −79.64 | −267.89 | −496.47 | yes |
| 2.0 | 30.489 | 0.84 | −0.437 | 0.13 | 2.573 | 15.96 | −80.84 | −270.25 | −500.01 | yes |
| 3.5 | 30.937 | 2.47 | −0.723 | 0.12 | 2.513 | 15.59 | −82.63 | −273.78 | −505.28 | yes |
| 5.0 | 31.386 | 4.83 | −0.961 | 0.11 | 2.458 | 15.25 | −84.44 | −277.36 | −510.65 | yes |
| 7.0 | 31.984 | 8.19 | −1.030 | 0.12 | 2.425 | 15.04 | −85.26 | −278.97 | −513.05 | no |
| 9.5 | 32.731 | 13.10 | −1.168 | 0.11 | 2.432 | 15.09 | −86.16 | −280.81 | −515.84 | no |

Modes that are imaginary or under 0.1 THz are left out of the sums, and take their entropy with them. So the fit uses the longest run of volumes round the static one in which a real lowest mode keeps a third of its frequency, the share that is left out changes by under 0.05%, the cell relaxed, and the results lie on smooth curves.

The static energy is fitted by a third-order Birch–Murnaghan curve, which gives the calculated pressures within 0.01 GPa, and the phonons' free energy by a parabola, which misses it at 300 K by at most 0.038 meV per atom. Their sum F is least at the equilibrium volume. There B = V·∂²F/∂V², α = (∂s/∂V)/B with s the entropy, and Cp = Cv + T·V·B·α².

| T (K) | Volume (Å³/atom) | B (GPa) | α volume (10⁻⁶/K) | The same to first order | Cp (J/(K mol of atoms)) |
| --- | --- | --- | --- | --- | --- |
| 0 | 30.0805 | 23.4 | 0.0 | 0.0 | 0.000 |
| 50 | 30.1186 | 23.1 | 55.0 | 53.6 | 15.412 |
| 75 | 30.1675 | 22.8 | 72.4 | 70.2 | 19.531 |
| 100 | 30.2259 | 22.5 | 82.0 | 78.8 | 21.709 |
| 125 | 30.2901 | 22.1 | 87.8 | 83.5 | 22.962 |
| 150 | 30.3587 | 21.8 | 91.8 | 86.4 | 23.755 |
| 200 | 30.5022 | 21.2 | 97.0 | 89.4 | 24.704 |
| 250 | 30.6541 | 20.5 | 100.9 | 90.9 | 25.285 |
| 300 | 30.8116 | 19.9 | 104.1 | 91.7 | 25.714 |
| 350 | 30.9748 | 19.2 | 107.2 | 92.2 | 26.075 |
| 400 | 31.1431 | 18.6 | 110.2 | 92.6 | 26.403 |
| 450 | 31.3178 | 18.0 | 113.3 | 92.8 | 26.716 |

By 500 K the least free energy has left the volumes in the fit, and no value is given.

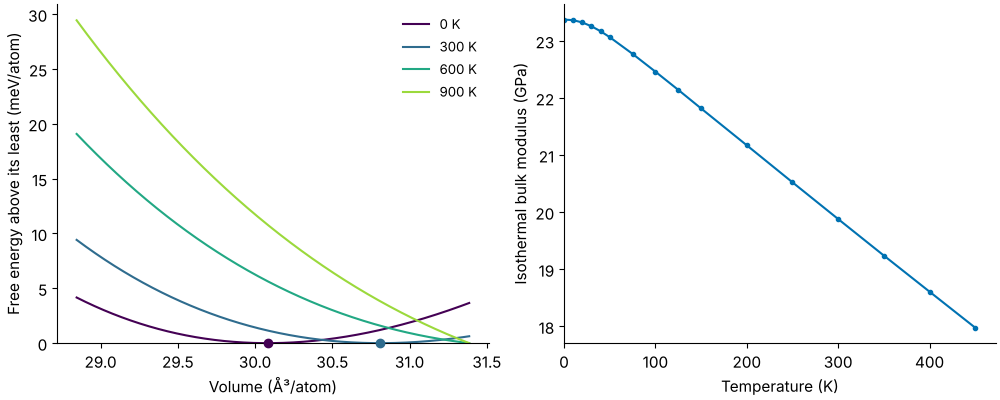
The fitted quasi-harmonic free energy of S130 against volume, each curve measured from its own lowest value, with a dot on each minimum that lies inside the range (left). The bulk modulus is the curvature at the minimum (right).

#### Error bars

The first-order calculation was repeated with a supercell of 672 atoms, a mesh of 14×10×2 and strains of ±1.0%. Its lowest mode is 0.15 THz. At 300 K the two runs give the following.

| Run | α along a (10⁻⁶/K) | along b | along c | α volume | γ = αBV/Cv | Static B (GPa) | Cp (J/(K mol of atoms)) | Entropy (J/(K mol of atoms)) |
| --- | --- | --- | --- | --- | --- | --- | --- | --- |
| Main | 18.04 | 31.94 | 42.33 | 91.73 | 1.61 | 23.86 | 25.63 | 50.64 |
| Repeated | 19.60 | 31.87 | 41.63 | 92.43 | 1.62 | 23.87 | 25.65 | 50.65 |

The fit over volume was repeated without an outer volume.

| Fit | B (GPa) | α volume (10⁻⁶/K) |
| --- | --- | --- |
| All volumes | 19.88 | 104.15 |
| Without the smallest | 20.03 | 103.04 |
| Without the largest | 20.33 | 100.61 |

| Value | Source | Arithmetic | Change |
| --- | --- | --- | --- |
| Volume expansion, first order (10⁻⁶/K) | supercell, mesh and strain | 92.43 − 91.73 | 0.70 |
| Volume expansion, first order (10⁻⁶/K) | the two theories | 104.15 − 91.73 | 12.42 |
| Volume expansion, quasi-harmonic over volume (10⁻⁶/K) | the two theories | 91.73 − 104.15 | −12.42 |
| Volume expansion, quasi-harmonic over volume (10⁻⁶/K) | the fit's range | 100.61 − 104.15 | −3.54 |
| Grüneisen parameter, αBV/Cv | supercell, mesh and strain | 1.62 − 1.61 | 0.01 |
| Grüneisen parameter, αBV/Cv | the two theories | 12.42 × 0.0176, which is BV/Cv in 10⁶ K | 0.22 |
| Cp (J/(K mol of atoms)) | supercell, mesh and strain | 25.65 − 25.63 | 0.02 |
| Cp (J/(K mol of atoms)) | the expansion's bar | 2 × 12.44/91.73 × 1.16, which is Cp − Cv | 0.31 |
| Vibrational entropy (J/(K mol of atoms)) | supercell, mesh and strain | 50.65 − 50.64 | 0.01 |
| Static bulk modulus (GPa) | supercell, mesh and strain | 23.87 − 23.86 | 0.01 |
| Bulk modulus, quasi-harmonic over volume (GPa) | the fit's range | 20.33 − 19.88 | 0.45 |

A value's bar is the root of the sum of the squares of its changes, and at least one in the last place that is printed.

### The polymorph's values

| At 300 K | Value | Error bar | The bar covers |
| --- | --- | --- | --- |
| Volume expansion, first order (10⁻⁶/K) | 91.7 | ±12.4 | supercell, mesh and strain; the two theories |
| Volume expansion, quasi-harmonic over volume (10⁻⁶/K) | 104.1 | ±12.9 | the two theories; the fit's range |
| Grüneisen parameter, αBV/Cv | 1.61 | ±0.22 | supercell, mesh and strain; the two theories |
| Cp (J/(K mol of atoms)) | 25.63 | ±0.31 | supercell, mesh and strain; the expansion's bar |
| Vibrational entropy (J/(K mol of atoms)) | 50.64 | ±0.01 | supercell, mesh and strain |
| Static bulk modulus (GPa) | 23.9 | ±0.1 | supercell, mesh and strain |
| Bulk modulus, quasi-harmonic over volume (GPa) | 19.9 | ±0.5 | the fit's range |
| Cp (J/(g K)) | 0.273 | ±0.003 | supercell, mesh and strain; the expansion's bar |
| Debye temperature of the hot limit, from the mean square frequency (K) | 187 | not calculated | nothing |

The linear expansion of S130 at 300 K, to first order and in 10⁻⁶/K, is:

| Run | Along a | Along b | Along c | Least principal value | Middle | Greatest |
| --- | --- | --- | --- | --- | --- | --- |
| Main | 18.0 | 31.9 | 42.3 | 16.6 | 31.9 | 43.2 |
| Repeated with other settings | 19.6 | 31.9 | 41.6 | 17.6 | 31.9 | 43.0 |

As a test, six supercells were drawn from the harmonic phonons' own distribution of displacements, with zero-point motion. This is the rms force that the harmonic constants miss in them, as a share of the whole, at the first of 100, 300 and 600 K where it passes 40%. The test's supercell is smaller than the phonons', and has harmonic constants of its own. A large share need not shift an element's mean frequency much.

| T (K) | All atoms of S130 | Li | Na | Cu | Ga | Ag | I |
| --- | --- | --- | --- | --- | --- | --- | --- |
| 300 | 54% | 74% | 45% | 50% | 51% | 69% | 50% |

No bar covers anharmonicity beyond the quasi-harmonic level or the functional's error. For these phonons DFT's structure of S130 was relaxed afresh in the learned potential, which changed it by −0.8% in volume and up to 0.65 Å in an atom's place. The phonons are those of the result, which can differ from the search's structure too. In S130 54% of the rms force at 300 K isn't harmonic, so its values at that temperature and above are rough. No separate long-range electric term is added to the phonons, so the splitting of longitudinal from transverse optical modes is missing at Γ and rough near it. Values above room temperature assume that the phase survives.

## Thermal conductivity of the lattice of polymorph S130

The phonons here are calculated in the learned interatomic potential that was used for the structure search.

Phonons carry heat in two ways. Each mode travels as a particle until it is scattered, which gives κ = Σ c·v·v·τ/V from its heat capacity c, group velocity v and lifetime τ. Where branches lie closer together than their widths, heat also passes between them like a wave. That second part, the coherence, comes from the terms of the Green–Kubo formula that join two different branches at one wave vector, each weighted by a Lorentzian of their difference in frequency with the sum of their widths. It is negligible in simple crystals, but its share grows with temperature, and it can dominate in large or soft cells. Both need the modes' widths, and so the cubic part of the energy.

### Polymorph S130

The structure (24 atoms in the primitive cell) is at rest in the potential, and its harmonic constants come from a supercell of 1560 atoms.

#### How anharmonic it is

Six supercells were drawn at each temperature from the harmonic phonons' own distribution of displacements, with zero-point motion and without modes under 0.3 THz. The measure is the rms of the force that the harmonic constants miss, over the rms of the whole force. The test's supercell is smaller than the phonons', and has harmonic constants of its own. Perturbation theory is taken here to be rough where that passes 0.4.

| T (K) | All atoms | Li | Na | Cu | Ga | Ag | I |
| --- | --- | --- | --- | --- | --- | --- | --- |
| 100 | 0.295 | 0.385 | 0.250 | 0.337 | 0.359 | 0.366 | 0.265 |
| 300 | 0.537 | 0.738 | 0.448 | 0.502 | 0.512 | 0.695 | 0.499 |
| 600 | 0.965 | 0.705 | 0.557 | 0.603 | 0.742 | 0.988 | 0.959 |

#### Third-order force constants

Each atom of the primitive cell was moved by ±0.03 Å along each axis, together with each atom within 7.04 Å of it, in a supercell of 192 atoms. That took 41,688 supercells. From the force F on a third atom, Φ = −[F(+,+) − F(+,−) − F(−,+) + F(−,−)]/(4h²), where h is the step. The constants were kept for the 28,848 ordered sets of three atoms, the first in the primitive cell, that all lie within that range of one another. They should not depend on the order of the three, and averaging over the orders changed them by 2.77%. They should also sum to zero over any one atom, since moving the whole crystal costs nothing. The cut-off breaks that rule slightly, and restoring it changed them by 1.29%.

#### Widths

A mode decays into two others, or merges with one, at a rate given by the golden rule, and its width is that rate over 2π. The sum runs over a mesh of 351 wave vectors, of which 98 are distinct, with tetrahedra for the conservation of energy. Natural isotopes add a width that doesn't depend on temperature. Widths here are full widths in THz, and a lifetime is τ = 1/(2π × width). These are the optical modes at Γ. The rule fails for a mode that is wider than its frequency, and overstates the isotopes' width in a flat branch. No separate long-range electric term is added to the phonons, so the splitting of longitudinal from transverse optical modes is missing at Γ and rough near it.

| Mode | THz | Width at 100 K | 300 K | 600 K | From isotopes | Lifetime at 300 K (ps) |
| --- | --- | --- | --- | --- | --- | --- |
| 4 | 0.40 | 0.0180 | 0.0586 | 0.1183 | 0.0000 | 2.71 |
| 5 | 0.48 | 0.0162 | 0.0533 | 0.1077 | 0.0000 | 2.98 |
| 6 | 0.49 | 0.0137 | 0.0432 | 0.0869 | 0.0000 | 3.68 |
| 7 | 0.52 | 0.0106 | 0.0336 | 0.0676 | 0.0000 | 4.74 |
| 8 | 0.74 | 0.0273 | 0.0866 | 0.1741 | 0.0000 | 1.84 |
| 9 | 0.75 | 0.0260 | 0.0850 | 0.1716 | 0.0000 | 1.87 |
| 10 | 0.89 | 0.0308 | 0.1005 | 0.2028 | 0.0000 | 1.58 |
| 11 | 0.90 | 0.0216 | 0.0694 | 0.1398 | 0.0000 | 2.29 |
| 12 | 0.97 | 0.0283 | 0.0952 | 0.1929 | 0.0000 | 1.67 |
| 13 | 1.00 | 0.0129 | 0.0417 | 0.0840 | 0.0001 | 3.81 |
| 14 | 1.09 | 0.0304 | 0.0989 | 0.1995 | 0.0001 | 1.61 |
| 15 | 1.10 | 0.0466 | 0.1469 | 0.2952 | 0.0001 | 1.08 |
| 16 | 1.10 | 0.0519 | 0.1639 | 0.3293 | 0.0001 | 0.971 |
| 17 | 1.12 | 0.0307 | 0.0968 | 0.1946 | 0.0001 | 1.64 |
| 18 | 1.17 | 0.1195 | 0.3613 | 0.7231 | 0.0001 | 0.440 |
| 19 | 1.24 | 0.0390 | 0.1306 | 0.2644 | 0.0002 | 1.22 |
| 20 | 1.24 | 0.1135 | 0.3442 | 0.6893 | 0.0000 | 0.462 |
| 21 | 1.30 | 0.0317 | 0.1092 | 0.2218 | 0.0001 | 1.46 |
| 22 | 1.36 | 0.0357 | 0.1117 | 0.2243 | 0.0000 | 1.42 |
| 23 | 1.37 | 0.0528 | 0.1693 | 0.3409 | 0.0001 | 0.939 |
| 24 | 1.54 | 0.0703 | 0.2180 | 0.4374 | 0.0000 | 0.730 |
| 25 | 1.54 | 0.1363 | 0.4131 | 0.8272 | 0.0000 | 0.385 |
| 26 | 1.57 | 0.0370 | 0.1148 | 0.2304 | 0.0000 | 1.39 |
| 27 | 1.64 | 0.0797 | 0.2466 | 0.4948 | 0.0001 | 0.645 |
| 28 | 1.70 | 0.0930 | 0.2906 | 0.5836 | 0.0001 | 0.547 |
| 29 | 1.73 | 0.0647 | 0.2013 | 0.4041 | 0.0001 | 0.790 |
| 30 | 1.82 | 0.0388 | 0.1212 | 0.2433 | 0.0000 | 1.31 |
| 31 | 1.94 | 0.1273 | 0.3838 | 0.7680 | 0.0000 | 0.415 |
| 32 | 2.05 | 0.0616 | 0.1887 | 0.3782 | 0.0001 | 0.843 |
| 33 | 2.11 | 0.1143 | 0.3445 | 0.6894 | 0.0003 | 0.462 |
| 34 | 2.17 | 0.1829 | 0.5616 | 1.1257 | 0.0015 | 0.283 |
| 35 | 2.22 | 0.0992 | 0.3003 | 0.6012 | 0.0003 | 0.530 |
| 36 | 2.22 | 0.1301 | 0.3930 | 0.7867 | 0.0002 | 0.405 |
| 37 | 2.38 | 0.1643 | 0.5057 | 1.0140 | 0.0001 | 0.315 |
| 38 | 2.44 | 0.1839 | 0.5611 | 1.1243 | 0.0001 | 0.284 |
| 39 | 2.51 | 0.2173 | 0.6617 | 1.3254 | 0.0002 | 0.240 |
| 40 | 2.53 | 0.1667 | 0.4928 | 0.9844 | 0.0003 | 0.323 |
| 41 | 2.69 | 0.0980 | 0.2938 | 0.5878 | 0.0001 | 0.541 |
| 42 | 2.74 | 0.1570 | 0.4666 | 0.9325 | 0.0001 | 0.341 |
| 43 | 2.85 | 0.0927 | 0.2843 | 0.5700 | 0.0002 | 0.559 |
| 44 | 2.97 | 0.2964 | 0.8753 | 1.7481 | 0.0002 | 0.182 |
| 45 | 3.15 | 0.1508 | 0.4539 | 0.9084 | 0.0003 | 0.350 |
| 46 | 3.15 | 0.0773 | 0.2323 | 0.4649 | 0.0003 | 0.684 |
| 47 | 3.20 | 0.1605 | 0.4730 | 0.9444 | 0.0002 | 0.336 |
| 48 | 3.39 | 0.1530 | 0.4468 | 0.8914 | 0.0001 | 0.356 |
| 49 | 3.50 | 0.1531 | 0.4544 | 0.9080 | 0.0112 | 0.342 |
| 50 | 3.51 | 0.0459 | 0.1354 | 0.2705 | 0.0001 | 1.17 |
| 51 | 3.65 | 0.0789 | 0.2294 | 0.4575 | 0.0004 | 0.693 |
| 52 | 3.69 | 0.0832 | 0.2613 | 0.5252 | 0.0000 | 0.609 |
| 53 | 3.76 | 0.0755 | 0.2320 | 0.4652 | 0.0000 | 0.686 |
| 54 | 3.80 | 0.1153 | 0.3313 | 0.6599 | 0.0062 | 0.472 |
| 55 | 3.92 | 0.0900 | 0.2792 | 0.5605 | 0.0000 | 0.570 |
| 56 | 3.93 | 0.1014 | 0.2917 | 0.5809 | 0.0043 | 0.538 |
| 57 | 3.94 | 0.1030 | 0.2990 | 0.5961 | 0.0100 | 0.515 |
| 58 | 3.96 | 0.0518 | 0.1597 | 0.3205 | 0.0001 | 0.996 |
| 59 | 4.07 | 0.0755 | 0.2153 | 0.4284 | 0.0017 | 0.734 |
| 60 | 4.13 | 0.0732 | 0.2083 | 0.4144 | 0.0019 | 0.757 |
| 61 | 4.15 | 0.0605 | 0.1722 | 0.3426 | 0.0079 | 0.884 |
| 62 | 4.16 | 0.0490 | 0.1431 | 0.2854 | 0.0008 | 1.11 |
| 63 | 4.25 | 0.0959 | 0.2911 | 0.5832 | 0.0048 | 0.538 |
| 64 | 4.26 | 0.0696 | 0.2027 | 0.4043 | 0.0020 | 0.777 |
| 65 | 4.31 | 0.1115 | 0.3376 | 0.6762 | 0.0032 | 0.467 |
| 66 | 4.49 | 0.0940 | 0.2662 | 0.5294 | 0.0056 | 0.586 |
| 67 | 4.56 | 0.1124 | 0.3380 | 0.6765 | 0.0074 | 0.461 |
| 68 | 4.64 | 0.2301 | 0.7365 | 1.4834 | 0.0124 | 0.213 |
| 69 | 4.91 | 0.2264 | 0.6659 | 1.3297 | 0.0022 | 0.238 |
| 70 | 5.20 | 0.4122 | 1.1521 | 2.2878 | 0.0002 | 0.138 |
| 71 | 5.65 | 0.5357 | 1.6536 | 3.3191 | 0.0132 | 0.0955 |
| 72 | 7.13 | 0.7787 | 2.0762 | 4.0995 | 0.0000 | 0.0767 |

Over the whole mesh at 300 K, with the branches numbered by frequency and the means weighted by heat capacity:

| Branch | Mean THz | Heat capacity (kJ/(m³ K)) | Mean speed (km/s) | Mean width (THz) | Particle conductivity (mW/(m K)) |
| --- | --- | --- | --- | --- | --- |
| 1 | 0.57 | 19.2 | 0.421 | 0.1778 | 12.0 |
| 2 | 0.68 | 19.2 | 0.464 | 0.1591 | 20.6 |
| 3 | 0.75 | 19.2 | 0.447 | 0.0841 | 7.6 |
| 4 | 0.78 | 19.2 | 0.446 | 0.1021 | 8.4 |
| 5 | 0.82 | 19.2 | 0.388 | 0.0824 | 5.9 |
| 6 | 0.86 | 19.2 | 0.362 | 0.0995 | 3.5 |
| 7 | 0.92 | 19.2 | 0.329 | 0.0871 | 3.4 |
| 8 | 0.97 | 19.2 | 0.360 | 0.0982 | 2.4 |
| 9 | 1.02 | 19.2 | 0.340 | 0.1055 | 1.9 |
| 10 | 1.06 | 19.2 | 0.376 | 0.0948 | 3.0 |
| 11 | 1.12 | 19.2 | 0.321 | 0.1004 | 1.7 |
| 12 | 1.16 | 19.2 | 0.325 | 0.1031 | 1.7 |
| 13 | 1.19 | 19.2 | 0.315 | 0.1072 | 1.4 |
| 14 | 1.23 | 19.2 | 0.299 | 0.1114 | 1.1 |
| 15 | 1.27 | 19.2 | 0.272 | 0.1305 | 1.0 |
| 16 | 1.32 | 19.2 | 0.350 | 0.1467 | 1.4 |
| 17 | 1.36 | 19.2 | 0.397 | 0.1474 | 2.0 |
| 18 | 1.41 | 19.2 | 0.364 | 0.1308 | 1.6 |
| 19 | 1.45 | 19.2 | 0.339 | 0.1471 | 1.1 |
| 20 | 1.49 | 19.2 | 0.422 | 0.1574 | 1.7 |
| 21 | 1.53 | 19.1 | 0.364 | 0.1829 | 1.0 |
| 22 | 1.57 | 19.1 | 0.343 | 0.2049 | 0.9 |
| 23 | 1.61 | 19.1 | 0.336 | 0.1987 | 1.0 |
| 24 | 1.65 | 19.1 | 0.287 | 0.2143 | 0.6 |
| 25 | 1.69 | 19.1 | 0.289 | 0.2200 | 0.6 |
| 26 | 1.73 | 19.1 | 0.315 | 0.2432 | 0.6 |
| 27 | 1.79 | 19.1 | 0.315 | 0.2647 | 0.5 |
| 28 | 1.84 | 19.1 | 0.314 | 0.2385 | 0.6 |
| 29 | 1.92 | 19.1 | 0.367 | 0.2185 | 0.9 |
| 30 | 1.98 | 19.1 | 0.326 | 0.2030 | 0.8 |
| 31 | 2.05 | 19.1 | 0.325 | 0.2402 | 0.7 |
| 32 | 2.11 | 19.1 | 0.226 | 0.2740 | 0.3 |
| 33 | 2.17 | 19.1 | 0.250 | 0.3159 | 0.3 |
| 34 | 2.24 | 19.0 | 0.288 | 0.3940 | 0.3 |
| 35 | 2.30 | 19.0 | 0.278 | 0.4296 | 0.3 |
| 36 | 2.38 | 19.0 | 0.271 | 0.6275 | 0.2 |
| 37 | 2.49 | 19.0 | 0.346 | 0.4186 | 0.4 |
| 38 | 2.56 | 19.0 | 0.312 | 0.3670 | 0.4 |
| 39 | 2.62 | 19.0 | 0.311 | 0.3864 | 0.4 |
| 40 | 2.69 | 19.0 | 0.267 | 0.3378 | 0.3 |
| 41 | 2.75 | 18.9 | 0.292 | 0.4052 | 0.3 |
| 42 | 2.87 | 18.9 | 0.288 | 0.5509 | 0.2 |
| 43 | 2.93 | 18.9 | 0.336 | 0.4941 | 0.4 |
| 44 | 2.98 | 18.9 | 0.284 | 0.6488 | 0.2 |
| 45 | 3.06 | 18.9 | 0.275 | 0.7255 | 0.3 |
| 46 | 3.12 | 18.9 | 0.255 | 0.4611 | 0.2 |
| 47 | 3.22 | 18.8 | 0.288 | 0.4401 | 0.3 |
| 48 | 3.44 | 18.8 | 0.320 | 0.2836 | 0.5 |
| 49 | 3.57 | 18.7 | 0.195 | 0.2763 | 0.2 |
| 50 | 3.67 | 18.7 | 0.248 | 0.2998 | 0.3 |
| 51 | 3.76 | 18.7 | 0.213 | 0.2923 | 0.2 |
| 52 | 3.80 | 18.7 | 0.216 | 0.2739 | 0.2 |
| 53 | 3.86 | 18.6 | 0.197 | 0.2540 | 0.2 |
| 54 | 3.90 | 18.6 | 0.204 | 0.2429 | 0.3 |
| 55 | 3.96 | 18.6 | 0.172 | 0.2281 | 0.2 |
| 56 | 3.98 | 18.6 | 0.150 | 0.2225 | 0.2 |
| 57 | 4.02 | 18.6 | 0.188 | 0.2247 | 0.2 |
| 58 | 4.06 | 18.6 | 0.160 | 0.2121 | 0.2 |
| 59 | 4.09 | 18.6 | 0.172 | 0.2097 | 0.2 |
| 60 | 4.13 | 18.6 | 0.111 | 0.2124 | 0.1 |
| 61 | 4.17 | 18.5 | 0.128 | 0.2074 | 0.1 |
| 62 | 4.22 | 18.5 | 0.124 | 0.2347 | 0.1 |
| 63 | 4.25 | 18.5 | 0.114 | 0.2831 | 0.1 |
| 64 | 4.29 | 18.5 | 0.142 | 0.2231 | 0.1 |
| 65 | 4.33 | 18.5 | 0.190 | 0.2425 | 0.2 |
| 66 | 4.42 | 18.5 | 0.201 | 0.2395 | 0.3 |
| 67 | 4.50 | 18.4 | 0.196 | 0.2527 | 0.2 |
| 68 | 4.60 | 18.4 | 0.392 | 0.3588 | 0.6 |
| 69 | 4.86 | 18.3 | 0.683 | 0.6189 | 1.0 |
| 70 | 5.29 | 18.1 | 1.560 | 1.3398 | 2.5 |
| 71 | 6.07 | 17.8 | 1.534 | 1.3307 | 2.1 |
| 72 | 6.89 | 17.4 | 0.809 | 1.5250 | 0.5 |

The heat capacity comes to 1.36 MJ/(m³ K), and the last column to 0.107 W/(m K). The mean mode moves at 0.33 km/s and has a width of 0.30 THz, against a mean spacing between branches of 7.16/72 = 0.099 THz. Weighted by the particle conductivity, the median speed is 0.92 km/s, the median lifetime 2.9 ps and the median mean free path 2.1 nm.

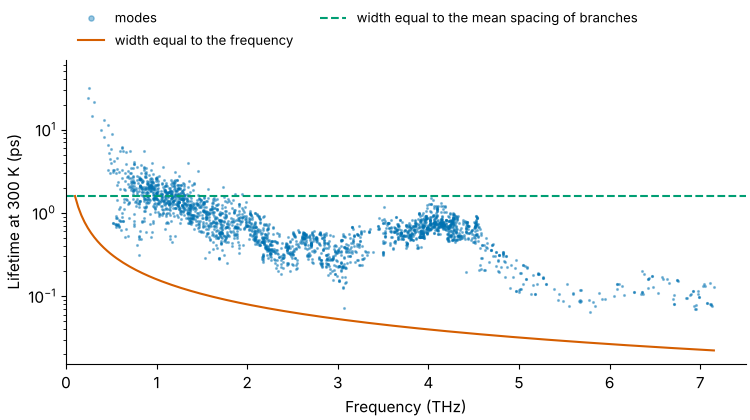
The lifetimes at 300 K of 2,500 modes of S130, picked at random from the mesh's distinct wave vectors. Modes below the dashed line overlap their neighbours, as do some above it where branches crowd. Below the solid line a mode would hardly oscillate, and none of those drawn lies there.

#### The conductivity

Conductivities are in W/(m K). x, y and z are the Cartesian axes in which the conventional cell's unit vectors are a = (−1.000, 0.000, 0.000), b = (0.000, 1.000, 0.000), c = (0.055, 0.000, −0.999).

| T (K) | xx | yy | zz | yz | xz | xy | Mean as particles | Mean between branches | Mean in total | Width ÷ frequency, capped at 100%, mean by heat capacity |
| --- | --- | --- | --- | --- | --- | --- | --- | --- | --- | --- |
| 50 | 0.834 | 1.053 | 0.398 | 0.000 | −0.013 | 0.000 | 0.684 | 0.077 | 0.762 | 1.9% |
| 100 | 0.498 | 0.607 | 0.263 | 0.000 | −0.002 | 0.000 | 0.323 | 0.132 | 0.456 | 3.9% |
| 150 | 0.400 | 0.474 | 0.234 | 0.000 | 0.001 | 0.000 | 0.215 | 0.155 | 0.369 | 5.9% |
| 200 | 0.351 | 0.406 | 0.223 | 0.000 | 0.002 | 0.000 | 0.161 | 0.166 | 0.327 | 7.9% |
| 300 | 0.301 | 0.336 | 0.214 | 0.000 | 0.003 | 0.000 | 0.107 | 0.176 | 0.284 | 11.9% |
| 400 | 0.275 | 0.299 | 0.210 | 0.000 | 0.003 | 0.000 | 0.081 | 0.181 | 0.261 | 15.8% |
| 500 | 0.259 | 0.275 | 0.207 | 0.000 | 0.003 | 0.000 | 0.064 | 0.183 | 0.247 | 19.8% |
| 600 | 0.248 | 0.258 | 0.204 | 0.000 | 0.003 | 0.000 | 0.054 | 0.183 | 0.237 | 23.7% |
| 750 | 0.235 | 0.240 | 0.199 | 0.000 | 0.003 | 0.000 | 0.043 | 0.182 | 0.225 | 29.6% |
| 900 | 0.226 | 0.227 | 0.195 | 0.000 | 0.002 | 0.000 | 0.036 | 0.180 | 0.216 | 35.2% |

At 300 K the principal values are 0.214, 0.301 and 0.336, and the terms between branches give 62% of the mean. From 300 to 600 K the mean goes as T to the power −0.26, where particles with a classical heat capacity would give −1. The value at 50 K hangs on few modes, and is the least sure.

With the heat capacity C, the mean conductivity gives the diffusivity κ/C, which sets how fast a change of temperature spreads, and the effusivity √(κC), which sets how much heat a surface takes up.

| T (K) | κ (W/(m K)) | C (MJ/(m³ K)) | Diffusivity (mm²/s) | Effusivity (W √s/(m² K)) |
| --- | --- | --- | --- | --- |
| 100 | 0.456 | 1.18 | 0.385 | 730 |
| 300 | 0.284 | 1.36 | 0.209 | 620 |
| 600 | 0.237 | 1.38 | 0.172 | 570 |

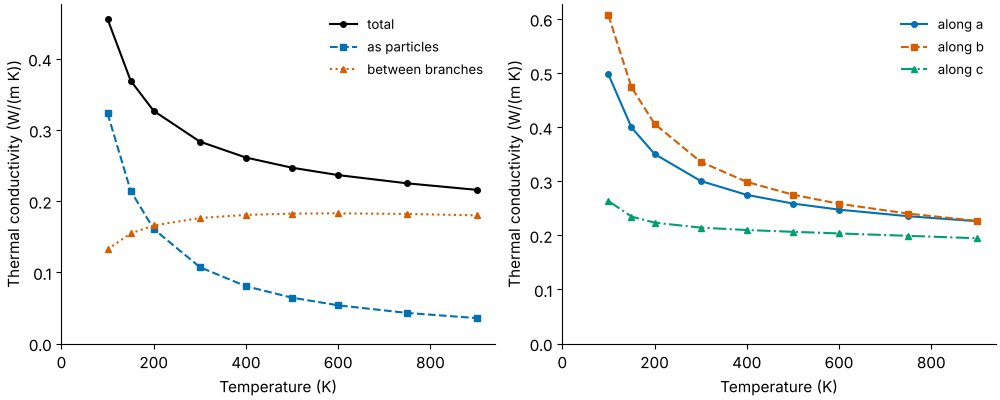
The lattice's thermal conductivity of S130, from the first run (on a mesh, with Lorentzian lines), as the mean over directions with its two parts (left), and in total along the conventional cell's axes (right).

#### Which phonons carry it

| Frequency (THz) | Particle conductivity at 300 K (mW/(m K)) |
| --- | --- |
| 0.00 to 0.36 | 23.5 |
| 0.36 to 0.72 | 29.0 |
| 0.72 to 1.07 | 16.9 |
| 1.07 to 1.43 | 12.4 |
| 1.43 to 1.79 | 6.8 |
| 1.79 to 2.15 | 3.3 |
| 2.15 to 2.50 | 1.3 |
| 2.50 to 2.86 | 1.9 |
| 2.86 to 3.22 | 1.2 |
| 3.22 to 3.58 | 0.7 |
| 3.58 to 3.93 | 1.3 |
| 3.93 to 4.29 | 1.6 |
| 4.29 to 4.65 | 1.3 |
| 4.65 to 5.01 | 1.6 |
| 5.01 to 5.36 | 1.0 |
| 5.36 to 5.72 | 1.2 |
| 5.72 to 6.08 | 0.6 |
| 6.08 to 6.44 | 1.2 |
| 6.44 to 6.79 | 0.3 |
| 6.79 to 7.15 | 0.3 |

| Mean free path up to (nm) | Share of the particle conductivity |
| --- | --- |
| 0.060 | 0.3% |
| 0.12 | 2.0% |
| 0.24 | 9.0% |
| 0.48 | 21.8% |
| 0.96 | 35.2% |
| 1.9 | 48.8% |
| 3.9 | 58.8% |
| 7.7 | 66.8% |
| 15 | 80.5% |
| 31 | 90.7% |
| 62 | 96.9% |

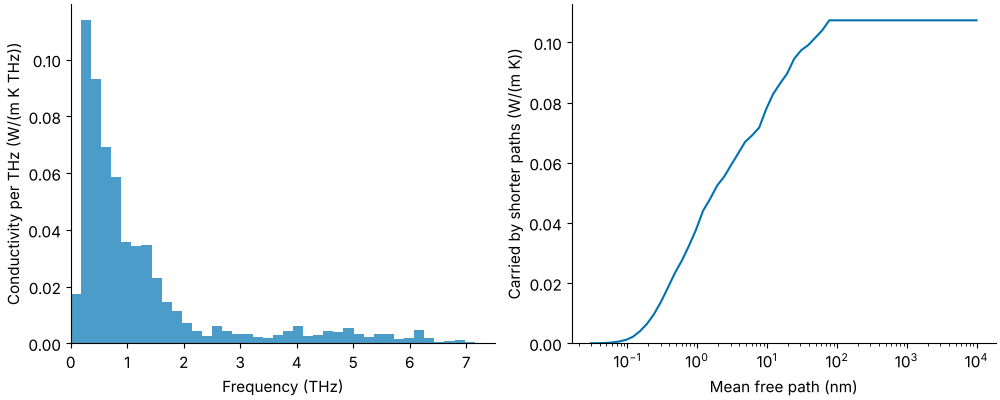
Which phonons of S130 carry the particle part of the conductivity at 300 K, by frequency (left) and accumulated over mean free path (right). Half of it comes from under 0.7 THz, and half from paths shorter than 2.1 nm.

Walls a distance L apart add a rate of about v/L to each mode. This is the mean conductivity with them, taking the terms between branches as unchanged, beside that of an isotopically pure crystal.

| T (K) | Large crystal | L = 10 nm | L = 30 nm | L = 100 nm | L = 1,000 nm | No isotopes |
| --- | --- | --- | --- | --- | --- | --- |
| 100 | 0.456 | 0.299 | 0.351 | 0.399 | 0.446 | 0.457 |
| 300 | 0.284 | 0.252 | 0.265 | 0.276 | 0.283 | 0.284 |
| 600 | 0.237 | 0.225 | 0.231 | 0.234 | 0.236 | 0.237 |

#### Convergence

At 300 K, as means over directions in W/(m K):

| Run | Wave vectors | Range of the constants (Å) | As particles | Between branches | Total |
| --- | --- | --- | --- | --- | --- |
| Main | 351 | 7.04 | 0.107 | 0.176 | 0.284 |
| Coarser mesh | 108 | 7.04 | 0.086 | 0.178 | 0.264 |
| Coarser mesh and shorter range | 108 | 5.77 | 0.088 | 0.177 | 0.265 |

The runs' differences give an error bar on the mean at 300 K. Where the finer mesh gives more, what a mesh misses is taken to go as its spacing.

| Source | Arithmetic | Change (W/(m K)) |
| --- | --- | --- |
| Mesh, carried on to an endless one | (0.284 − 0.264)/(∛(351/108) − 1) | 0.042 |
| Range of the constants | 0.265 − 0.264 | 0.001 |

The root of the sum of their squares is 0.042 W/(m K).

A finite mesh misses the longest sound waves, and relaxation times treat collisions that keep the crystal momentum as if they resisted the flow. Both tend to make the value too low, and leaving out four-phonon scattering and defects makes it too high.

### The polymorph's values

At 300 K the mean is 0.28 ± 0.04 W/(m K). That bar is the mean's alone, and covers the mesh and the range of the third-order constants, but those constants weren't tested against DFT for S130. It doesn't cover the harmonic supercell's size, four-phonon scattering, the shift of frequencies with temperature or defects, which may matter more.

At 300 K S130 conducts 0.301, 0.336 and 0.214 W/(m K) along its conventional axes a, b and c. Half of its particle part comes from mean free paths under 2.1 nm, and grains of 30 nm would bring the mean down to 0.265 W/(m K).

The formula for the coherence counts beating within one layer, chain or molecular unit as flow, even where no force joins that unit to the next. So it can overstate the conductivity across weak bonds, and with it the mean, which the bar doesn't cover. In S130 the modes' widths at 300 K average 12% of their frequencies, counting none as over 100%, and modes wider than their frequency hold 0.0% of the heat capacity. The theory takes the widths to be small, so the value is far rougher than its bar. For these phonons DFT's structure of S130 was relaxed afresh in the learned potential, which changed it by −0.8% in volume and up to 0.65 Å in an atom's place. The phonons are those of the result, which can differ from the search's structure too. In S130 54% of the rms force at 300 K isn't harmonic, so its values at that temperature and above are rough. No separate long-range electric term is added to the phonons, so the splitting of longitudinal from transverse optical modes is missing at Γ and rough near it. The values are for a perfect crystal, and assume that the phase survives at each temperature.



Further known sources of error: the mesh of k-points or wave vectors.

## Inelastic neutron scattering of polymorph S130

The phonons here are calculated in the learned interatomic potential that was used for the structure search.

A neutron that creates a phonon loses that phonon's energy, so the scattering at each momentum transfer Q maps the spectrum. For one mode of angular frequency ω and eigenvector e, the strength is |Σ b·exp(−Q·U·Q/2)·(Q·e)/√m|²·(n + 1)·ħ/(2ω). Σ runs over the primitive cell's N atoms, b is the natural element's coherent scattering length in pymatgen's table, U the atom's mean square displacement, m its mass and n the mode's occupation. The dynamical matrix is taken at Q with the atoms' positions in its phases, so e already holds the phase factor through which the atoms interfere. S(Q, E) is the sum of the strengths in an energy bin, averaged over the directions of Q, and divided by N and by the bin's width. Modes under 0.1 THz are left out.

### Polymorph S130

The phonons are the learned potential's, from a supercell of 1560 atoms. In each of 40 shells of Q, 0.25 1/Å thick, 100 vectors were drawn at random. The table gives S(Q, E) in thousandths of fm² per meV and atom, averaged over ranges of Q in 1/Å. Empty rows are skipped. Below the optical modes the scattering comes from few of the vectors, and is the least sure. Warming fills the low modes, but its thermal factor also weakens every one-phonon line, so the warm spectrum can lie under the cold one at high energies.

| Energy (meV) | 20 K, Q 0 to 2 | 20 K, Q 2 to 4 | 20 K, Q 4 to 6 | 20 K, Q 6 to 8 | 20 K, Q 8 to 10 | 300 K, Q 2 to 10 |
| --- | --- | --- | --- | --- | --- | --- |
| 0.0 to 0.8 | 0.5 | 11.7 | 7.0 | 24.9 | 62.9 | 81.4 |
| 0.8 to 1.5 | 2.4 | 20.5 | 77.9 | 112.0 | 207.1 | 309.0 |
| 1.5 to 2.3 | 5.7 | 51.6 | 117.3 | 258.1 | 268.7 | 422.0 |
| 2.3 to 3.1 | 10.0 | 107.4 | 279.6 | 523.9 | 752.8 | 703.2 |
| 3.1 to 3.8 | 13.9 | 164.4 | 432.1 | 767.7 | 1067.6 | 943.5 |
| 3.8 to 4.6 | 11.8 | 146.4 | 371.7 | 638.7 | 901.0 | 745.6 |
| 4.6 to 5.4 | 11.1 | 140.1 | 346.5 | 594.5 | 868.1 | 681.2 |
| 5.4 to 6.2 | 8.8 | 95.3 | 254.4 | 418.4 | 622.9 | 443.5 |
| 6.2 to 6.9 | 8.2 | 81.1 | 211.5 | 359.1 | 523.4 | 365.2 |
| 6.9 to 7.7 | 8.1 | 61.4 | 160.4 | 280.0 | 409.9 | 256.0 |
| 7.7 to 8.5 | 4.7 | 36.8 | 91.4 | 160.4 | 239.1 | 137.5 |
| 8.5 to 9.2 | 6.3 | 43.6 | 112.4 | 191.4 | 260.9 | 139.5 |
| 9.2 to 10.0 | 5.0 | 30.8 | 76.4 | 136.8 | 193.8 | 86.4 |
| 10.0 to 10.8 | 4.0 | 25.8 | 68.1 | 111.4 | 164.5 | 73.4 |
| 10.8 to 11.5 | 4.0 | 26.1 | 66.3 | 112.2 | 166.8 | 71.2 |
| 11.5 to 12.3 | 3.9 | 28.0 | 66.8 | 112.9 | 173.0 | 67.9 |
| 12.3 to 13.1 | 4.7 | 28.9 | 70.9 | 123.9 | 175.4 | 66.9 |
| 13.1 to 13.8 | 2.8 | 16.4 | 42.2 | 71.6 | 103.6 | 34.5 |
| 13.8 to 14.6 | 1.6 | 7.7 | 19.9 | 35.7 | 52.5 | 19.6 |
| 14.6 to 15.4 | 3.1 | 16.0 | 40.4 | 69.1 | 109.2 | 37.2 |
| 15.4 to 16.2 | 7.2 | 34.4 | 89.8 | 160.5 | 217.7 | 77.4 |
| 16.2 to 16.9 | 10.6 | 53.5 | 133.3 | 235.4 | 356.3 | 117.0 |
| 16.9 to 17.7 | 11.4 | 55.9 | 136.0 | 241.3 | 339.1 | 116.4 |
| 17.7 to 18.5 | 5.3 | 28.6 | 70.5 | 125.8 | 180.3 | 58.8 |
| 18.5 to 19.2 | 3.6 | 17.5 | 43.7 | 85.6 | 113.4 | 34.0 |
| 19.2 to 20.0 | 0.7 | 5.5 | 13.3 | 23.1 | 29.1 | 9.8 |
| 20.0 to 20.8 | 0.8 | 4.4 | 11.2 | 19.6 | 21.4 | 7.7 |
| 20.8 to 21.5 | 0.3 | 2.8 | 5.9 | 9.4 | 11.4 | 3.9 |
| 21.5 to 22.3 | 0.2 | 2.0 | 4.1 | 6.9 | 10.0 | 2.6 |
| 22.3 to 23.1 | 0.2 | 0.9 | 2.0 | 2.9 | 3.8 | 1.0 |
| 23.1 to 23.8 | 0.2 | 1.5 | 3.4 | 5.5 | 5.1 | 1.5 |
| 23.8 to 24.6 | 0.2 | 1.4 | 3.2 | 4.1 | 3.8 | 1.3 |
| 24.6 to 25.4 | 0.2 | 1.0 | 2.4 | 3.8 | 3.8 | 1.0 |
| 25.4 to 26.2 | 0.2 | 1.1 | 2.8 | 3.8 | 3.9 | 1.1 |
| 26.2 to 26.9 | 0.3 | 1.9 | 4.4 | 6.0 | 6.2 | 1.8 |
| 26.9 to 27.7 | 0.2 | 1.2 | 3.0 | 3.4 | 4.4 | 1.1 |
| 27.7 to 28.5 | 0.3 | 1.5 | 3.3 | 4.3 | 5.2 | 1.3 |
| 28.5 to 29.2 | 0.3 | 2.2 | 4.8 | 6.6 | 7.4 | 1.9 |
| 29.2 to 30.0 | 0.1 | 0.8 | 1.9 | 3.1 | 3.1 | 0.8 |

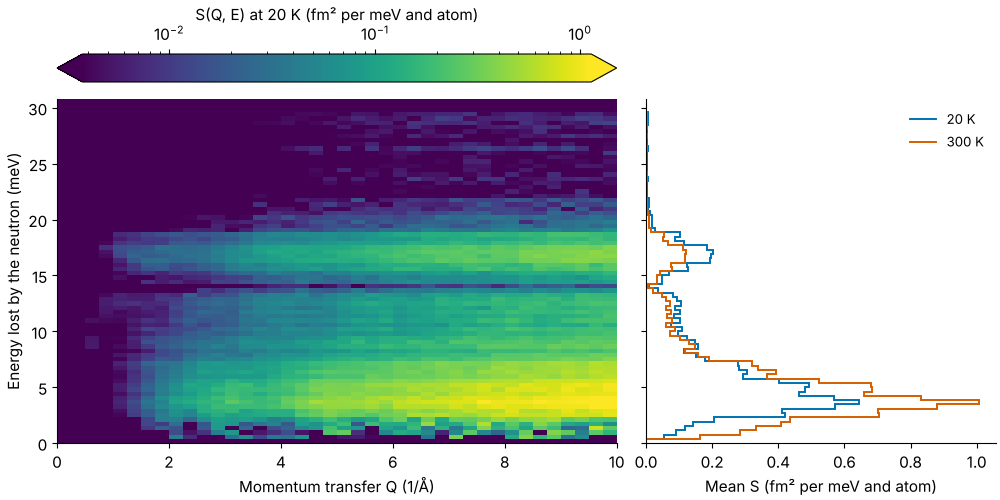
The coherent one-phonon scattering by a powder of S130 at 20 K (left, on a logarithmic scale), and its mean over Q from 2 to 10 1/Å at two temperatures (right). The speckle comes from sampling 100 vectors in each shell of Q.

These are the peaks of the mean spectrum at 20 K. A peak is a bin, 0.38 meV wide, that stands over three combined standard errors above the dip between it and any higher one. The search starts after the first bin that lies wholly above 0.1 THz, and at most the ten highest are listed.

| Energy (meV) | THz | S (fm² per meV and atom) | Standard error of S over ten batches of directions |
| --- | --- | --- | --- |
| 3.7 | 0.88 | 0.6439 | ±0.0064 |
| 8.7 | 2.09 | 0.1568 | ±0.0018 |
| 10.2 | 2.46 | 0.1090 | ±0.0016 |
| 11.0 | 2.65 | 0.1016 | ±0.0017 |
| 11.7 | 2.84 | 0.1017 | ±0.0021 |
| 12.5 | 3.02 | 0.1060 | ±0.0014 |
| 17.1 | 4.14 | 0.2033 | ±0.0022 |
| 18.7 | 4.51 | 0.1023 | ±0.0021 |
| 26.3 | 6.37 | 0.0062 | ±0.0003 |
| 29.0 | 7.02 | 0.0053 | ±0.0003 |

### Limits

As a test, six supercells were drawn from the harmonic phonons' own distribution of displacements, with zero-point motion. This is the rms force that the harmonic constants miss in them, as a share of the whole, at the first of 100, 300 and 600 K where it passes 40%. The test's supercell is smaller than the phonons', and has harmonic constants of its own. A large share need not shift an element's mean frequency much.

| T (K) | All atoms of S130 | Li | Na | Cu | Ga | Ag | I |
| --- | --- | --- | --- | --- | --- | --- | --- |
| 300 | 54% | 74% | 45% | 50% | 51% | 69% | 50% |

The bars cover the sampling alone. Incoherent scattering, absorption, scattering by several phonons and the modes' widths are left out, as is which Q and E an instrument can reach. For these phonons DFT's structure of S130 was relaxed afresh in the learned potential, which changed it by −0.8% in volume and up to 0.65 Å in an atom's place. The phonons are those of the result, which can differ from the search's structure too. In S130 54% of the rms force at 300 K isn't harmonic, so its values at that temperature and above are rough. No separate long-range electric term is added to the phonons, so the splitting of longitudinal from transverse optical modes is missing at Γ and rough near it.

## Powder patterns and thermal motion of polymorph S130

DFT here is VASP in r²SCAN+rVV10.

The phonons here are calculated in the learned interatomic potential that was used for the structure search.

A powder pattern is how a laboratory would recognise the phase. The lines' places follow from the cell by Bragg's law, λ = 2d sin θ, and their strengths from the structure factor F = Σ f·exp(−2π² g·U·g)·exp(2πi g·r), summed over the atoms. Here g is the reciprocal vector of length 1/d, r an atom's place, U its tensor of mean square displacements, and f its scattering strength. For X-rays f starts at the atomic number and falls with sin θ/λ, and for neutrons it's a fixed length, which doesn't grow with the atomic number. Both come from standard tables for neutral, natural atoms. The wavelength is set to λ = 1.5406 Å (copper Kα₁) throughout.

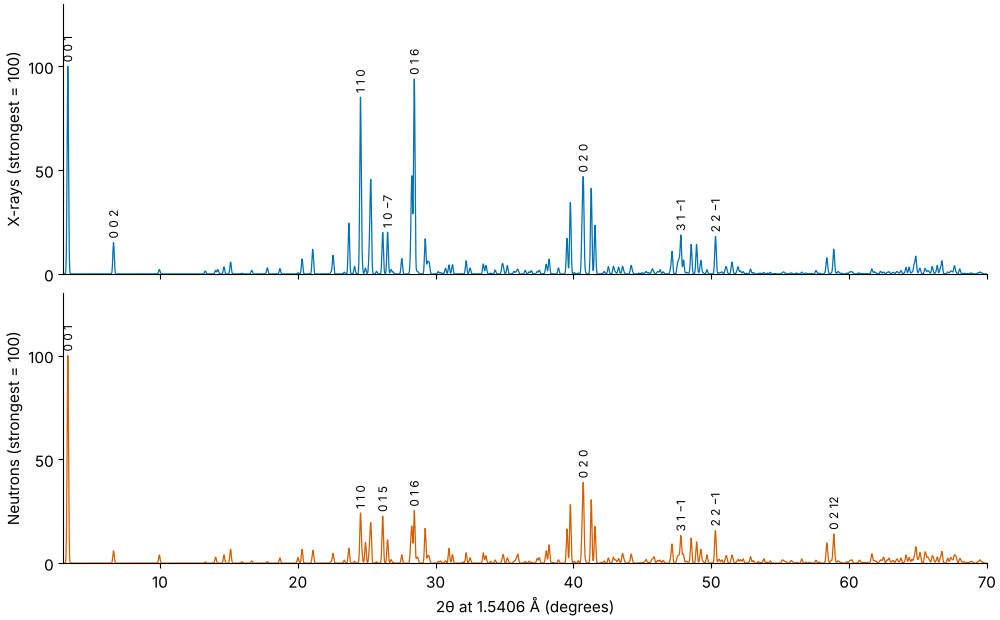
The calculated powder pattern of S130, for X-rays (top) and neutrons (bottom). Lines are given a full width of 0.12°, and some strong peaks are labelled, in the conventional cell of S130, by the reflection that adds the most at their top.

### Polymorph S130

DFT's static cell, in Pm, has a = 6.281, b = 4.383 and c = 26.334 Å, with α = 90.0°, β = 93.7° and γ = 90.0°. The thermal strain comes from the learned potential's phonons in twelve strained cells. To first order it is the elastic compliance times Σ E·γ/V, where E is a mode's energy with its zero-point part, γ its Grüneisen tensor and V the volume. At 300 K that gives 0.56%, 1.01% and 1.32% along a, b and c. The cell then has a = 6.317, b = 4.427 and c = 26.681 Å, with α = 90.0°, β = 93.9° and γ = 90.0°, which is 2.9% larger in volume. The fractional coordinates are left as DFT's.

#### Thermal motion

An atom of mass m has U = Σ E·e·e*/(m·ω²), averaged over the mesh's wave vectors and summed over the branches, where E is a mode's energy with its zero-point part and e the atom's part of its eigenvector. These come from the learned potential's harmonic phonons, on a mesh of 18×12×4. A finite mesh misses a little of the longest waves' motion. At 300 K the distinct sites have the following, in Å², with B = 8π²U for the mean.

| Element and Wyckoff letter | x | y | z | Least U | Middle | Greatest | Mean U | B |
| --- | --- | --- | --- | --- | --- | --- | --- | --- |
| Li b | 0.7753 | 0.5000 | 0.6146 | 0.0472 | 0.0503 | 0.0641 | 0.0539 | 4.25 |
| Na a | 0.2774 | 0.0000 | 0.7043 | 0.0299 | 0.0307 | 0.0309 | 0.0305 | 2.41 |
| Na a | 0.3241 | 0.0000 | 0.8816 | 0.0316 | 0.0320 | 0.0334 | 0.0323 | 2.55 |
| Na b | 0.7948 | 0.5000 | 0.7844 | 0.0293 | 0.0306 | 0.0322 | 0.0307 | 2.42 |
| Cu b | 0.3961 | 0.5000 | 0.2173 | 0.0302 | 0.0342 | 0.0361 | 0.0335 | 2.65 |
| Cu b | 0.4442 | 0.5000 | 0.3813 | 0.0299 | 0.0311 | 0.0335 | 0.0315 | 2.49 |
| Cu a | 0.9532 | 0.0000 | 0.4623 | 0.0279 | 0.0293 | 0.0357 | 0.0309 | 2.44 |
| Ga a | 0.2601 | 0.0000 | 0.0862 | 0.0232 | 0.0394 | 0.0890 | 0.0505 | 3.99 |
| Ga b | 0.5787 | 0.5000 | 0.0824 | 0.0353 | 0.0502 | 0.0754 | 0.0536 | 4.23 |
| Ag a | 0.8973 | 0.0000 | 0.2915 | 0.0344 | 0.0432 | 0.0490 | 0.0422 | 3.33 |
| Ag a | 0.2611 | 0.0000 | 0.5400 | 0.0293 | 0.0383 | 0.0528 | 0.0401 | 3.17 |
| Ag b | 0.8830 | 0.5000 | 0.9502 | 0.0293 | 0.0390 | 0.0924 | 0.0536 | 4.23 |
| I b | 0.1871 | 0.5000 | 0.4556 | 0.0177 | 0.0182 | 0.0257 | 0.0205 | 1.62 |
| I a | 0.8434 | 0.0000 | 0.0294 | 0.0197 | 0.0229 | 0.0254 | 0.0227 | 1.79 |
| I a | 0.6725 | 0.0000 | 0.3828 | 0.0196 | 0.0199 | 0.0247 | 0.0214 | 1.69 |
| I a | 0.6126 | 0.0000 | 0.2050 | 0.0201 | 0.0239 | 0.0252 | 0.0231 | 1.82 |
| I b | 0.1891 | 0.5000 | 0.2993 | 0.0211 | 0.0267 | 0.0288 | 0.0255 | 2.02 |
| I b | 0.0832 | 0.5000 | 0.1462 | 0.0175 | 0.0266 | 0.0306 | 0.0249 | 1.97 |
| I b | 0.3483 | 0.5000 | 0.9676 | 0.0234 | 0.0258 | 0.0457 | 0.0317 | 2.50 |
| I a | 0.7274 | 0.0000 | 0.5415 | 0.0195 | 0.0271 | 0.0308 | 0.0258 | 2.04 |
| I a | 0.8205 | 0.0000 | 0.8736 | 0.0217 | 0.0244 | 0.0251 | 0.0237 | 1.87 |
| I a | 0.7741 | 0.0000 | 0.6980 | 0.0219 | 0.0233 | 0.0256 | 0.0236 | 1.86 |
| I b | 0.2982 | 0.5000 | 0.7921 | 0.0222 | 0.0229 | 0.0238 | 0.0230 | 1.81 |
| I b | 0.2483 | 0.5000 | 0.6175 | 0.0225 | 0.0229 | 0.0367 | 0.0273 | 2.16 |

| T (K) | Mean U of Li | Mean U of Na | Mean U of Cu | Mean U of Ga | Mean U of Ag | Mean U of I |
| --- | --- | --- | --- | --- | --- | --- |
| 0 | 0.0142 | 0.0062 | 0.0036 | 0.0047 | 0.0035 | 0.0023 |
| 100 | 0.0225 | 0.0118 | 0.0112 | 0.0179 | 0.0154 | 0.0084 |
| 200 | 0.0375 | 0.0213 | 0.0215 | 0.0349 | 0.0303 | 0.0164 |
| 300 | 0.0539 | 0.0312 | 0.0320 | 0.0521 | 0.0453 | 0.0244 |
| 400 | 0.0707 | 0.0412 | 0.0425 | 0.0693 | 0.0603 | 0.0325 |
| 600 | 0.1049 | 0.0615 | 0.0637 | 0.1039 | 0.0904 | 0.0487 |
| 900 | 0.1566 | 0.0919 | 0.0954 | 0.1557 | 0.1356 | 0.0730 |

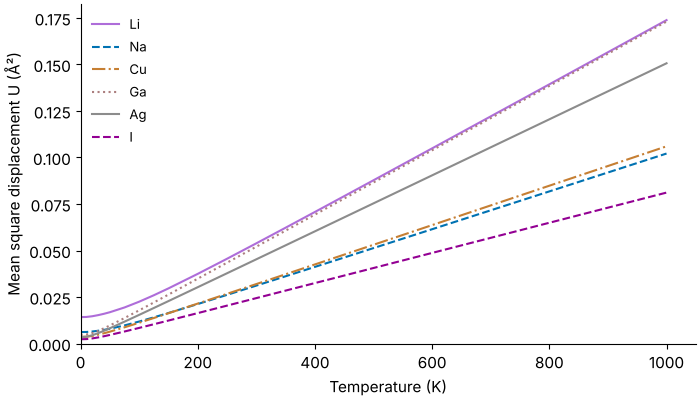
The harmonic mean square displacement along one direction in S130, averaged over directions and over each element's atoms. What remains at 0 K is zero-point motion.

#### The strongest X-ray line, worked through

For 0 0 1, d = 26.6192 Å, so 2θ = 3.32° and sin θ/λ = 0.0188 per Å. Each element's sum is over its atoms in the calculated cell of 24, and holds their phases and thermal factors.

| Element | f (electrons) | Sum, real part | Imaginary part |
| --- | --- | --- | --- |
| Li | 2.95 | −0.751 | −0.659 |
| Na | 10.93 | 0.667 | −2.611 |
| Cu | 28.91 | −1.501 | 1.891 |
| Ga | 30.88 | 1.722 | 1.008 |
| Ag | 46.87 | −0.275 | 0.409 |
| I | 52.84 | −0.224 | 0.079 |

Adding f times each sum gives |F| = 79.3 electrons. The line's strength is |F|² times the number of equivalent reflections, 2, times the Lorentz and polarisation factor (1 + cos²2θ)/(sin²θ·cos θ) = 2385.4. Neutrons have the same form without the factor 1 + cos²2θ.

#### Lines

From 2θ = 3.1° to 70°, 171 distinct reflections reach 1% of the strongest for X-rays or for neutrons. These are the 150 strongest. Reflections that overlap are listed apart.

| h k l | d (Å) | 2θ (°) | Equivalents | X-ray F (electrons) | X-ray strength (strongest = 100) | Neutron F (fm) | Neutron strength (strongest = 100) |
| --- | --- | --- | --- | --- | --- | --- | --- |
| 0 0 1 | 26.6192 | 3.32 | 2 | 79.3 | 100.0 | 16.7 | 100.0 |
| 0 0 2 | 13.3096 | 6.64 | 2 | 61.7 | 15.1 | 8.1 | 5.9 |
| 0 0 3 | 8.8731 | 9.96 | 2 | 35.1 | 2.2 | 9.9 | 3.9 |
| 0 0 4 | 6.6548 | 13.29 | 2 | 38.8 | 1.5 | 5.2 | 0.6 |
| 1 0 0 | 6.3023 | 14.04 | 2 | 44.5 | 1.7 | 12.0 | 2.9 |
| 1 0 −1 | 6.2282 | 14.21 | 2 | 49.9 | 2.1 | 2.2 | 0.1 |
| 1 0 1 | 6.0416 | 14.65 | 2 | 65.2 | 3.4 | 14.5 | 3.9 |
| 1 0 −2 | 5.8515 | 15.13 | 2 | 87.5 | 5.7 | 19.5 | 6.7 |
| 1 0 3 | 4.9811 | 17.79 | 2 | 74.1 | 3.0 | 7.7 | 0.8 |
| 1 0 −4 | 4.7392 | 18.71 | 2 | 72.8 | 2.6 | 14.7 | 2.5 |
| 0 0 6 | 4.4365 | 20.00 | 2 | 3.1 | 0.0 | 12.2 | 1.5 |
| 1 0 4 | 4.4284 | 20.03 | 2 | 30.0 | 0.4 | 11.1 | 1.2 |
| 0 1 1 | 4.3674 | 20.32 | 4 | 94.0 | 7.2 | 18.4 | 6.6 |
| 1 0 −5 | 4.2101 | 21.08 | 2 | 170.7 | 11.1 | 21.1 | 4.1 |
| 0 1 2 | 4.2011 | 21.13 | 4 | 38.5 | 1.1 | 12.3 | 2.7 |
| 1 0 5 | 3.9375 | 22.56 | 2 | 164.9 | 9.0 | 24.2 | 4.7 |
| 0 0 7 | 3.8027 | 23.37 | 2 | 52.2 | 0.8 | 14.0 | 1.5 |
| 1 0 −6 | 3.7494 | 23.71 | 2 | 286.8 | 24.4 | 31.3 | 7.1 |
| 0 1 4 | 3.6862 | 24.12 | 4 | 79.8 | 3.6 | 8.0 | 0.9 |
| 1 1 0 | 3.6228 | 24.55 | 4 | 390.3 | 84.1 | 41.5 | 23.5 |
| 1 1 −1 | 3.6085 | 24.65 | 4 | 111.9 | 6.9 | 17.9 | 4.3 |
| 1 1 1 | 3.5712 | 24.91 | 4 | 72.2 | 2.8 | 27.5 | 10.0 |
| 1 1 −2 | 3.5307 | 25.20 | 4 | 151.1 | 11.9 | 22.2 | 6.4 |
| 1 0 6 | 3.5173 | 25.30 | 2 | 409.7 | 43.5 | 53.5 | 18.4 |
| 1 1 2 | 3.4616 | 25.72 | 4 | 49.7 | 1.2 | 7.1 | 0.6 |
| 0 1 5 | 3.4041 | 26.16 | 4 | 167.1 | 13.5 | 36.7 | 16.3 |
| 1 1 −3 | 3.4007 | 26.18 | 4 | 121.4 | 7.1 | 24.1 | 7.0 |
| 1 0 −7 | 3.3582 | 26.52 | 2 | 292.9 | 20.1 | 43.7 | 11.2 |
| 0 0 8 | 3.3274 | 26.77 | 2 | 96.8 | 2.2 | 17.2 | 1.7 |
| 1 1 −4 | 3.2353 | 27.55 | 4 | 131.0 | 7.4 | 19.1 | 4.0 |
| 1 0 7 | 3.1625 | 28.20 | 2 | 180.9 | 6.7 | 34.7 | 6.3 |
| 2 0 −1 | 3.1544 | 28.27 | 2 | 375.8 | 28.9 | 41.5 | 9.0 |
| 2 0 0 | 3.1511 | 28.30 | 2 | 298.8 | 18.3 | 38.9 | 7.9 |
| 0 1 6 | 3.1339 | 28.46 | 4 | 477.7 | 92.2 | 49.1 | 24.8 |
| 1 1 4 | 3.1310 | 28.48 | 4 | 66.6 | 1.8 | 6.5 | 0.4 |
| 2 0 −2 | 3.1141 | 28.64 | 2 | 74.9 | 1.1 | 21.6 | 2.4 |
| 2 0 1 | 3.1048 | 28.73 | 2 | 61.2 | 0.7 | 18.5 | 1.7 |
| 1 1 −5 | 3.0509 | 29.25 | 4 | 210.5 | 16.9 | 41.4 | 16.8 |
| 2 0 −3 | 3.0351 | 29.41 | 2 | 150.6 | 4.3 | 17.2 | 1.4 |
| 1 0 −8 | 3.0285 | 29.47 | 2 | 121.8 | 2.8 | 22.3 | 2.4 |
| 2 0 2 | 3.0208 | 29.55 | 2 | 154.3 | 4.4 | 21.5 | 2.2 |
| 2 0 3 | 2.9079 | 30.72 | 2 | 127.4 | 2.8 | 15.9 | 1.1 |
| 0 1 7 | 2.8847 | 30.97 | 4 | 113.3 | 4.3 | 28.5 | 7.1 |
| 1 1 −6 | 2.8613 | 31.24 | 4 | 101.9 | 3.4 | 19.0 | 3.1 |
| 2 0 4 | 2.7761 | 32.22 | 2 | 203.1 | 6.4 | 35.1 | 5.0 |
| 1 1 6 | 2.7540 | 32.49 | 4 | 74.7 | 1.7 | 14.6 | 1.7 |
| 1 0 −9 | 2.7502 | 32.53 | 2 | 95.4 | 1.4 | 17.0 | 1.2 |
| 1 1 −7 | 2.6756 | 33.46 | 4 | 130.2 | 4.8 | 25.5 | 4.9 |
| 0 0 10 | 2.6619 | 33.64 | 2 | 107.2 | 1.6 | 28.4 | 3.0 |
| 0 1 8 | 2.6599 | 33.67 | 4 | 93.7 | 2.5 | 8.5 | 0.5 |
| 1 0 9 | 2.6103 | 34.33 | 2 | 118.1 | 1.9 | 20.6 | 1.5 |
| 1 1 7 | 2.5734 | 34.84 | 4 | 119.4 | 3.7 | 14.5 | 1.5 |
| 2 1 0 | 2.5673 | 34.92 | 4 | 90.3 | 2.1 | 21.8 | 3.3 |
| 2 1 −2 | 2.5471 | 35.21 | 4 | 125.7 | 4.0 | 18.4 | 2.3 |
| 2 1 −3 | 2.5033 | 35.84 | 4 | 61.3 | 0.9 | 17.1 | 2.0 |
| 2 1 2 | 2.4953 | 35.96 | 4 | 92.1 | 2.1 | 24.6 | 4.0 |
| 0 1 9 | 2.4594 | 36.51 | 4 | 86.6 | 1.8 | 11.2 | 0.8 |
| 2 1 3 | 2.4305 | 36.95 | 4 | 82.9 | 1.6 | 8.9 | 0.5 |
| 1 1 8 | 2.4044 | 37.37 | 4 | 72.4 | 1.2 | 19.1 | 2.3 |
| 1 0 10 | 2.3946 | 37.53 | 2 | 129.9 | 1.9 | 29.3 | 2.6 |
| 2 1 −5 | 2.3641 | 38.03 | 4 | 146.1 | 4.6 | 31.3 | 5.9 |
| 2 1 4 | 2.3520 | 38.24 | 4 | 179.1 | 6.8 | 37.6 | 8.4 |
| 1 0 −11 | 2.3122 | 38.92 | 2 | 168.1 | 2.9 | 23.5 | 1.6 |
| 2 1 −6 | 2.2773 | 39.54 | 4 | 292.1 | 16.9 | 54.1 | 16.4 |
| 2 1 5 | 2.2640 | 39.78 | 4 | 420.2 | 34.4 | 71.4 | 28.2 |
| 0 0 12 | 2.2183 | 40.64 | 2 | 478.8 | 21.3 | 75.1 | 15.0 |
| 0 2 0 | 2.2137 | 40.73 | 2 | 659.0 | 40.2 | 113.1 | 33.9 |
| 2 1 −7 | 2.1845 | 41.30 | 4 | 472.1 | 40.0 | 76.2 | 30.1 |
| 2 1 6 | 2.1707 | 41.57 | 4 | 364.2 | 23.5 | 58.8 | 17.7 |
| 0 1 11 | 2.1234 | 42.54 | 4 | 145.4 | 3.6 | 22.5 | 2.5 |
| 1 1 10 | 2.1063 | 42.90 | 4 | 143.7 | 3.4 | 23.4 | 2.7 |
| 2 1 −8 | 2.0892 | 43.27 | 4 | 131.3 | 2.8 | 17.9 | 1.5 |
| 2 1 7 | 2.0753 | 43.58 | 4 | 145.6 | 3.4 | 28.3 | 3.8 |
| 1 2 −2 | 2.0705 | 43.68 | 4 | 64.0 | 0.6 | 17.4 | 1.4 |
| 0 0 13 | 2.0476 | 44.20 | 2 | 210.0 | 3.4 | 41.7 | 4.0 |
| 3 0 −5 | 2.0010 | 45.28 | 2 | 125.8 | 1.2 | 27.7 | 1.7 |
| 0 1 12 | 1.9833 | 45.71 | 4 | 109.9 | 1.7 | 18.4 | 1.5 |
| 2 1 8 | 1.9804 | 45.78 | 4 | 95.5 | 1.3 | 6.1 | 0.2 |
| 1 1 11 | 1.9770 | 45.86 | 4 | 46.8 | 0.3 | 25.4 | 2.8 |
| 1 2 −5 | 1.9594 | 46.30 | 4 | 122.6 | 2.1 | 18.8 | 1.5 |
| 3 0 −6 | 1.9505 | 46.52 | 2 | 123.4 | 1.0 | 25.5 | 1.4 |
| 1 2 5 | 1.9296 | 47.06 | 4 | 123.5 | 2.0 | 21.9 | 2.0 |
| 1 1 −12 | 1.9255 | 47.16 | 4 | 283.0 | 10.7 | 46.8 | 9.0 |
| 3 0 5 | 1.9104 | 47.56 | 2 | 244.1 | 3.9 | 31.9 | 2.1 |
| 1 2 −6 | 1.9063 | 47.67 | 4 | 218.9 | 6.2 | 27.9 | 3.1 |
| 3 1 −1 | 1.9014 | 47.80 | 4 | 362.2 | 16.9 | 52.3 | 11.0 |
| 0 0 14 | 1.9014 | 47.80 | 2 | 138.4 | 1.2 | 29.6 | 1.8 |
| 3 1 0 | 1.8979 | 47.89 | 4 | 38.3 | 0.2 | 21.4 | 1.8 |
| 3 1 −2 | 1.8952 | 47.96 | 4 | 62.7 | 0.5 | 19.9 | 1.6 |
| 3 0 −7 | 1.8940 | 48.00 | 2 | 312.3 | 6.2 | 36.1 | 2.6 |
| 2 0 −12 | 1.8747 | 48.52 | 2 | 209.6 | 2.7 | 43.9 | 3.8 |
| 1 2 6 | 1.8735 | 48.55 | 4 | 309.8 | 12.0 | 47.7 | 8.9 |
| 1 1 12 | 1.8598 | 48.94 | 4 | 295.6 | 10.7 | 40.7 | 6.4 |
| 2 0 11 | 1.8593 | 48.95 | 2 | 229.4 | 3.2 | 42.3 | 3.4 |
| 3 0 6 | 1.8507 | 49.19 | 2 | 172.2 | 1.8 | 34.2 | 2.2 |
| 1 2 −7 | 1.8483 | 49.26 | 4 | 218.0 | 5.7 | 38.4 | 5.6 |
| 3 0 −8 | 1.8334 | 49.69 | 2 | 127.0 | 1.0 | 34.1 | 2.2 |
| 3 1 3 | 1.8331 | 49.70 | 4 | 95.4 | 1.1 | 22.2 | 1.9 |
| 1 2 7 | 1.8135 | 50.27 | 4 | 131.4 | 2.0 | 30.1 | 3.3 |
| 1 1 −13 | 1.8131 | 50.28 | 4 | 124.2 | 1.8 | 29.0 | 3.1 |
| 2 2 −1 | 1.8120 | 50.32 | 4 | 287.6 | 9.5 | 38.0 | 5.3 |
| 2 1 −11 | 1.8116 | 50.33 | 4 | 47.7 | 0.3 | 18.9 | 1.3 |
| 2 2 0 | 1.8114 | 50.33 | 4 | 226.1 | 5.9 | 35.0 | 4.5 |
| 2 2 −2 | 1.8043 | 50.55 | 4 | 56.3 | 0.4 | 18.4 | 1.2 |
| 3 1 4 | 1.7964 | 50.78 | 4 | 85.5 | 0.8 | 20.1 | 1.5 |
| 2 2 −3 | 1.7885 | 51.02 | 4 | 109.4 | 1.3 | 14.6 | 0.8 |
| 1 2 −8 | 1.7872 | 51.06 | 4 | 91.3 | 0.9 | 19.7 | 1.4 |
| 2 2 2 | 1.7856 | 51.11 | 4 | 112.9 | 1.4 | 18.6 | 1.2 |
| 3 1 −6 | 1.7850 | 51.13 | 4 | 82.8 | 0.8 | 18.6 | 1.2 |
| 2 0 −13 | 1.7728 | 51.51 | 2 | 291.7 | 4.6 | 38.7 | 2.7 |
| 2 0 12 | 1.7586 | 51.95 | 2 | 246.6 | 3.2 | 30.3 | 1.6 |
| 0 1 14 | 1.7471 | 52.32 | 4 | 101.2 | 1.1 | 24.4 | 2.1 |
| 2 2 4 | 1.7308 | 52.85 | 4 | 150.3 | 2.3 | 30.4 | 3.1 |
| 0 2 10 | 1.7020 | 53.82 | 4 | 80.7 | 0.6 | 24.6 | 2.0 |
| 0 0 16 | 1.6637 | 55.16 | 2 | 98.8 | 0.5 | 29.2 | 1.4 |
| 1 2 10 | 1.6255 | 56.57 | 4 | 99.8 | 0.9 | 25.8 | 2.0 |
| 1 2 −11 | 1.5990 | 57.60 | 4 | 132.2 | 1.5 | 21.1 | 1.3 |
| 4 0 −1 | 1.5791 | 58.39 | 2 | 407.9 | 6.8 | 77.4 | 8.7 |
| 4 0 −2 | 1.5772 | 58.47 | 2 | 147.8 | 0.9 | 30.8 | 1.4 |
| 0 2 12 | 1.5669 | 58.89 | 4 | 374.2 | 11.3 | 67.5 | 13.0 |
| 3 0 11 | 1.5357 | 60.21 | 2 | 147.2 | 0.8 | 32.1 | 1.4 |
| 0 2 13 | 1.5032 | 61.65 | 4 | 161.3 | 1.9 | 36.4 | 3.5 |
| 2 1 −15 | 1.4991 | 61.84 | 4 | 117.9 | 1.0 | 21.5 | 1.2 |
| 3 2 −5 | 1.4844 | 62.52 | 4 | 95.7 | 0.6 | 23.6 | 1.5 |
| 0 1 17 | 1.4762 | 62.91 | 4 | 106.2 | 0.8 | 28.0 | 2.0 |
| 4 1 2 | 1.4650 | 63.45 | 4 | 109.2 | 0.8 | 22.4 | 1.3 |
| 3 2 −6 | 1.4635 | 63.52 | 4 | 95.8 | 0.6 | 22.2 | 1.3 |
| 1 1 −17 | 1.4582 | 63.78 | 4 | 151.1 | 1.5 | 30.6 | 2.4 |
| 3 1 11 | 1.4509 | 64.14 | 4 | 216.9 | 3.1 | 38.7 | 3.8 |
| 3 2 5 | 1.4463 | 64.36 | 4 | 201.8 | 2.7 | 28.0 | 2.0 |
| 0 2 14 | 1.4424 | 64.56 | 4 | 108.7 | 0.8 | 25.8 | 1.7 |
| 3 2 −7 | 1.4391 | 64.72 | 4 | 256.2 | 4.3 | 33.1 | 2.7 |
| 1 3 0 | 1.4369 | 64.83 | 4 | 241.6 | 3.8 | 34.1 | 2.9 |
| 3 1 −13 | 1.4365 | 64.85 | 4 | 252.9 | 4.2 | 39.8 | 3.9 |
| 4 1 −6 | 1.4355 | 64.90 | 4 | 86.4 | 0.5 | 22.3 | 1.2 |
| 2 2 −12 | 1.4306 | 65.15 | 4 | 163.2 | 1.7 | 38.4 | 3.6 |
| 2 2 11 | 1.4238 | 65.51 | 4 | 184.7 | 2.2 | 37.9 | 3.5 |
| 0 3 5 | 1.4222 | 65.59 | 4 | 91.0 | 0.5 | 28.3 | 2.0 |
| 3 2 6 | 1.4199 | 65.71 | 4 | 134.8 | 1.1 | 29.9 | 2.2 |
| 4 1 −7 | 1.4137 | 66.03 | 4 | 235.3 | 3.5 | 35.2 | 3.0 |
| 3 2 −8 | 1.4120 | 66.12 | 4 | 97.3 | 0.6 | 29.6 | 2.1 |
| 4 1 5 | 1.4068 | 66.40 | 4 | 259.5 | 4.2 | 35.2 | 3.0 |
| 0 1 18 | 1.4027 | 66.62 | 4 | 199.8 | 2.4 | 31.8 | 2.4 |
| 3 1 12 | 1.4004 | 66.74 | 4 | 96.1 | 0.6 | 22.9 | 1.3 |
| 0 3 6 | 1.4004 | 66.74 | 4 | 299.5 | 5.5 | 41.7 | 4.1 |
| 1 3 −5 | 1.3927 | 67.16 | 4 | 123.3 | 0.9 | 31.7 | 2.4 |
| 4 1 −8 | 1.3890 | 67.36 | 4 | 116.0 | 0.8 | 29.8 | 2.1 |
| 2 2 −13 | 1.3838 | 67.65 | 4 | 238.4 | 3.4 | 35.2 | 2.9 |
| 4 1 6 | 1.3814 | 67.78 | 4 | 90.1 | 0.5 | 31.8 | 2.4 |
| 2 2 12 | 1.3770 | 68.03 | 4 | 199.9 | 2.3 | 27.1 | 1.7 |

### Limits

As a test, six supercells were drawn from the harmonic phonons' own distribution of displacements, with zero-point motion. This is the rms force that the harmonic constants miss in them, as a share of the whole, at the first of 100, 300 and 600 K where it passes 40%. The test's supercell is smaller than the phonons', and has harmonic constants of its own. A large share need not shift an element's mean frequency much.

| T (K) | All atoms of S130 | Li | Na | Cu | Ga | Ag | I |
| --- | --- | --- | --- | --- | --- | --- | --- |
| 300 | 54% | 74% | 45% | 50% | 51% | 69% | 50% |

Texture, absorption, anomalous scattering and diffuse scattering are left out. The peaks' angles have no error bar, since the learned potential's relaxed structure is too far from DFT's for their lines to be compared. For these phonons DFT's structure of S130 was relaxed afresh in the learned potential, which changed it by −0.8% in volume and up to 0.65 Å in an atom's place. Only the thermal motion and expansion come from the result, which can differ from the search's structure too. In S130 54% of the rms force at 300 K isn't harmonic, so its values at that temperature and above are rough. No separate long-range electric term is added to the phonons, so the splitting of longitudinal from transverse optical modes is missing at Γ and rough near it.

## Local structure and the atoms' vibrations of polymorph S130

The phonons here are calculated in the learned interatomic potential that was used for the structure search.

Total scattering and X-ray absorption fine structure see distances between atoms, blurred by vibration. Neighbours tend to move together, so the blur is less than their separate motions would give. For two atoms joined by the unit vector d, the mean square relative displacement is σ² = d·U₁·d + d·U₂·d − 2⟨(d·u₁)(d·u₂)⟩, where U is an atom's own mean square displacement and the last term is summed over all the phonons with their phases.

### Polymorph S130

The phonons are the learned potential's, from a supercell of 1560 atoms and a mesh of 18×12×4 wave vectors. Distances are those of its static structure, with no thermal expansion.

#### Near contacts

Each row is a set of contacts that symmetry makes equal, in the first shell of its two elements. Two elements are listed if their shortest distance is within 1.25 times the larger of their nearest-neighbour distances. A shell ends at the widest gap in their distances that begins within 1.35 times the shortest. σ² is in Å². The last column is the share of the two atoms' separate motion at 300 K that their moving together removes.

| Pair | Length (Å) | In the primitive cell | σ² at 20 K | σ² at 100 K | σ² at 200 K | σ² at 300 K | σ² at 450 K | σ² at 600 K | Correlation |
| --- | --- | --- | --- | --- | --- | --- | --- | --- | --- |
| Li–I | 2.881 | 1 | 0.0146 | 0.0181 | 0.0281 | 0.0397 | 0.0578 | 0.0763 | 60% |
| Li–I | 2.889 | 2 | 0.0130 | 0.0152 | 0.0226 | 0.0314 | 0.0455 | 0.0598 | 59% |
| Li–I | 3.062 | 2 | 0.0159 | 0.0246 | 0.0413 | 0.0595 | 0.0876 | 0.1160 | 18% |
| Li–I | 3.449 | 1 | 0.0208 | 0.0422 | 0.0762 | 0.1119 | 0.1661 | 0.2207 | −12% |
| Na–I | 3.146 | 2 | 0.0069 | 0.0104 | 0.0179 | 0.0261 | 0.0385 | 0.0511 | 55% |
| Na–I | 3.154 | 2 | 0.0067 | 0.0101 | 0.0172 | 0.0250 | 0.0370 | 0.0490 | 53% |
| Na–I | 3.155 | 1 | 0.0068 | 0.0100 | 0.0172 | 0.0249 | 0.0368 | 0.0488 | 56% |
| Na–I | 3.159 | 2 | 0.0069 | 0.0105 | 0.0182 | 0.0264 | 0.0390 | 0.0517 | 52% |
| Na–I | 3.161 | 1 | 0.0069 | 0.0103 | 0.0177 | 0.0257 | 0.0379 | 0.0503 | 52% |
| Na–I | 3.167 | 2 | 0.0067 | 0.0102 | 0.0175 | 0.0253 | 0.0374 | 0.0497 | 52% |
| Na–I | 3.168 | 1 | 0.0069 | 0.0104 | 0.0180 | 0.0261 | 0.0386 | 0.0513 | 51% |
| Na–I | 3.174 | 1 | 0.0069 | 0.0106 | 0.0183 | 0.0266 | 0.0393 | 0.0521 | 50% |
| Na–I | 3.182 | 1 | 0.0070 | 0.0108 | 0.0188 | 0.0273 | 0.0404 | 0.0536 | 49% |
| Na–I | 3.190 | 1 | 0.0071 | 0.0112 | 0.0196 | 0.0285 | 0.0422 | 0.0560 | 50% |
| Na–I | 3.190 | 2 | 0.0070 | 0.0109 | 0.0190 | 0.0276 | 0.0409 | 0.0542 | 49% |
| Na–I | 3.211 | 2 | 0.0072 | 0.0116 | 0.0203 | 0.0296 | 0.0438 | 0.0582 | 47% |
| Ga–Cu | 3.394 | 1 | 0.0096 | 0.0284 | 0.0550 | 0.0821 | 0.1228 | 0.1635 | 14% |
| Cu–Ag | 2.826 | 1 | 0.0048 | 0.0098 | 0.0181 | 0.0267 | 0.0398 | 0.0530 | 53% |
| Cu–I | 2.594 | 1 | 0.0029 | 0.0040 | 0.0066 | 0.0096 | 0.0141 | 0.0186 | 84% |
| Cu–I | 2.595 | 1 | 0.0028 | 0.0039 | 0.0065 | 0.0093 | 0.0138 | 0.0182 | 81% |
| Cu–I | 2.613 | 2 | 0.0031 | 0.0044 | 0.0075 | 0.0109 | 0.0160 | 0.0213 | 79% |
| Cu–I | 2.618 | 1 | 0.0031 | 0.0045 | 0.0077 | 0.0112 | 0.0166 | 0.0220 | 80% |
| Cu–I | 2.619 | 1 | 0.0032 | 0.0047 | 0.0080 | 0.0116 | 0.0171 | 0.0227 | 76% |
| Cu–I | 2.623 | 2 | 0.0032 | 0.0049 | 0.0084 | 0.0122 | 0.0180 | 0.0239 | 78% |
| Cu–I | 2.625 | 1 | 0.0032 | 0.0048 | 0.0082 | 0.0119 | 0.0176 | 0.0233 | 75% |
| Cu–I | 2.631 | 1 | 0.0030 | 0.0043 | 0.0072 | 0.0104 | 0.0154 | 0.0204 | 78% |
| Cu–I | 2.654 | 2 | 0.0035 | 0.0056 | 0.0099 | 0.0145 | 0.0215 | 0.0286 | 73% |
| Ga–Ga | 3.251 | 2 | 0.0070 | 0.0168 | 0.0320 | 0.0475 | 0.0709 | 0.0944 | 40% |
| Ga–I | 2.948 | 1 | 0.0034 | 0.0055 | 0.0098 | 0.0143 | 0.0213 | 0.0282 | 67% |
| Ga–I | 3.041 | 1 | 0.0046 | 0.0099 | 0.0185 | 0.0275 | 0.0409 | 0.0545 | 56% |
| Ga–I | 3.145 | 2 | 0.0059 | 0.0149 | 0.0285 | 0.0423 | 0.0633 | 0.0842 | 53% |
| Ga–I | 3.193 | 2 | 0.0060 | 0.0148 | 0.0283 | 0.0421 | 0.0630 | 0.0838 | 46% |
| Ag–I | 2.804 | 1 | 0.0027 | 0.0045 | 0.0081 | 0.0119 | 0.0176 | 0.0234 | 80% |
| Ag–I | 2.819 | 2 | 0.0028 | 0.0047 | 0.0085 | 0.0125 | 0.0185 | 0.0246 | 82% |
| Ag–I | 2.830 | 1 | 0.0029 | 0.0053 | 0.0096 | 0.0140 | 0.0209 | 0.0278 | 79% |
| Ag–I | 2.884 | 1 | 0.0032 | 0.0062 | 0.0114 | 0.0168 | 0.0251 | 0.0333 | 75% |
| Ag–I | 2.906 | 1 | 0.0041 | 0.0096 | 0.0181 | 0.0269 | 0.0402 | 0.0535 | 78% |
| Ag–I | 2.967 | 2 | 0.0039 | 0.0085 | 0.0161 | 0.0238 | 0.0356 | 0.0473 | 62% |
| Ag–I | 2.972 | 2 | 0.0039 | 0.0086 | 0.0161 | 0.0239 | 0.0357 | 0.0475 | 58% |
| Ag–I | 3.007 | 2 | 0.0041 | 0.0095 | 0.0180 | 0.0268 | 0.0400 | 0.0532 | 57% |
| Ag–I | 3.094 | 2 | 0.0046 | 0.0118 | 0.0227 | 0.0337 | 0.0504 | 0.0671 | 40% |
| Ag–I | 3.447 | 1 | 0.0065 | 0.0206 | 0.0402 | 0.0600 | 0.0899 | 0.1197 | 12% |
| Ag–I | 3.501 | 1 | 0.0129 | 0.0509 | 0.1008 | 0.1510 | 0.2263 | 0.3016 | −11% |

Where a shell is narrow, a measurement sees its thermal σ² and the static variance of its lengths added together. By kind, and split at any gap of over 0.2 Å, these are:

| Pair | Contacts in the primitive cell | Mean length (Å) | Static variance (Å²) | Thermal σ² at 20 K (Å²) | At 300 K | Range of lengths (Å) | Range of σ² at 300 K |
| --- | --- | --- | --- | --- | --- | --- | --- |
| Li–I from 2.88 Å | 5 | 2.957 | 0.0074 | 0.0145 | 0.0443 | 2.881 to 3.062 | 0.0314 to 0.0595 |
| Li–I from 3.45 Å | 1 | 3.449 | 0.0000 | 0.0208 | 0.1119 | 3.449 to 3.449 | 0.1119 to 0.1119 |
| Na–I | 18 | 3.171 | 0.0004 | 0.0069 | 0.0266 | 3.146 to 3.211 | 0.0249 to 0.0296 |
| Ga–Cu | 1 | 3.394 | 0.0000 | 0.0096 | 0.0821 | 3.394 to 3.394 | 0.0821 to 0.0821 |
| Cu–Ag | 1 | 2.826 | 0.0000 | 0.0048 | 0.0267 | 2.826 to 2.826 | 0.0267 to 0.0267 |
| Cu–I | 12 | 2.622 | 0.0003 | 0.0032 | 0.0116 | 2.594 to 2.654 | 0.0093 to 0.0145 |
| Ga–Ga | 2 | 3.251 | 0.0000 | 0.0070 | 0.0475 | 3.251 to 3.251 | 0.0475 to 0.0475 |
| Ga–I | 6 | 3.111 | 0.0079 | 0.0053 | 0.0351 | 2.948 to 3.193 | 0.0143 to 0.0423 |
| Ag–I from 2.80 Å | 14 | 2.939 | 0.0089 | 0.0037 | 0.0222 | 2.804 to 3.094 | 0.0119 to 0.0337 |
| Ag–I from 3.45 Å | 2 | 3.474 | 0.0007 | 0.0097 | 0.1055 | 3.447 to 3.501 | 0.0600 to 0.1510 |

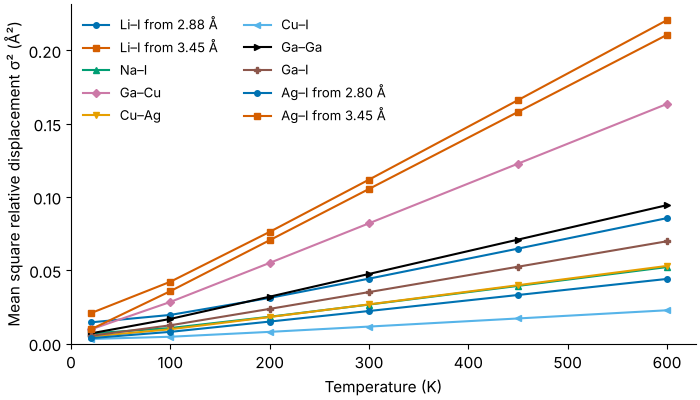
The mean σ² of each kind of near contact in S130. A stiff bond has a small value that rises slowly.

#### Pair distribution

Every pair within 13.5 Å adds a Gaussian of variance σ² at its distance. With ρᵢⱼ(r) the pairs of two elements per Å and per atom, each counted from both of its atoms, ρ the atoms per Å³ and w an element's weight, G(r) = Σ wᵢ·wⱼ·ρᵢⱼ(r)/(⟨w⟩²·r) − 4πr·ρ. Here ρ = 1/29.891. For X-rays w is taken as the atomic number, and for neutrons it is the natural element's scattering length in pymatgen's table. That length is negative for Li, whose pairs with the other elements give negative peaks. At 300 K, in 1/Å²:

| r (Å) | X-rays | neutrons |
| --- | --- | --- |
| 1.20 | −0.50 | −0.50 |
| 1.30 | −0.55 | −0.55 |
| 1.40 | −0.59 | −0.59 |
| 1.50 | −0.63 | −0.63 |
| 1.60 | −0.67 | −0.67 |
| 1.70 | −0.71 | −0.71 |
| 1.80 | −0.76 | −0.76 |
| 1.90 | −0.80 | −0.80 |
| 2.00 | −0.84 | −0.84 |
| 2.10 | −0.88 | −0.88 |
| 2.20 | −0.92 | −0.92 |
| 2.30 | −0.95 | −0.94 |
| 2.40 | −0.82 | −0.74 |
| 2.50 | −0.24 | 0.13 |
| 2.60 | 0.48 | 1.09 |
| 2.70 | 0.64 | 0.94 |
| 2.80 | 0.69 | 0.53 |
| 2.90 | 0.76 | 0.53 |
| 3.00 | 0.64 | 0.64 |
| 3.10 | 0.38 | 0.66 |
| 3.20 | 0.01 | 0.44 |
| 3.30 | −0.40 | 0.02 |
| 3.40 | −0.74 | −0.44 |
| 3.50 | −0.97 | −0.78 |
| 3.60 | −1.10 | −0.98 |
| 3.70 | −1.12 | −1.06 |
| 3.80 | −0.97 | −1.00 |
| 3.90 | −0.55 | −0.71 |
| 4.00 | 0.19 | −0.14 |
| 4.10 | 1.18 | 0.66 |
| 4.20 | 2.15 | 1.49 |
| 4.30 | 2.66 | 1.98 |
| 4.40 | 2.44 | 1.90 |
| 4.50 | 1.73 | 1.38 |
| 4.60 | 0.96 | 0.77 |
| 4.70 | 0.37 | 0.30 |
| 4.80 | 0.02 | 0.07 |
| 4.90 | −0.11 | 0.08 |
| 5.00 | −0.09 | 0.21 |
| 5.10 | −0.06 | 0.32 |
| 5.20 | −0.12 | 0.29 |
| 5.30 | −0.32 | 0.10 |
| 5.40 | −0.61 | −0.23 |
| 5.50 | −0.91 | −0.60 |
| 5.60 | −1.15 | −0.90 |
| 5.70 | −1.23 | −1.06 |
| 5.80 | −1.17 | −1.08 |
| 5.90 | −1.04 | −1.01 |
| 6.00 | −0.90 | −0.89 |
| 6.10 | −0.74 | −0.74 |
| 6.20 | −0.51 | −0.53 |
| 6.30 | −0.25 | −0.30 |
| 6.40 | −0.01 | −0.07 |
| 6.50 | 0.17 | 0.16 |
| 6.60 | 0.31 | 0.36 |
| 6.70 | 0.38 | 0.51 |
| 6.80 | 0.31 | 0.51 |
| 6.90 | 0.13 | 0.38 |
| 7.00 | −0.05 | 0.21 |
| 7.10 | −0.03 | 0.14 |
| 7.20 | 0.31 | 0.31 |
| 7.30 | 0.94 | 0.72 |
| 7.40 | 1.67 | 1.25 |
| 7.50 | 2.19 | 1.68 |
| 7.60 | 2.24 | 1.77 |
| 7.70 | 1.78 | 1.47 |
| 7.80 | 0.97 | 0.88 |
| 7.90 | 0.10 | 0.19 |
| 8.00 | −0.64 | −0.42 |

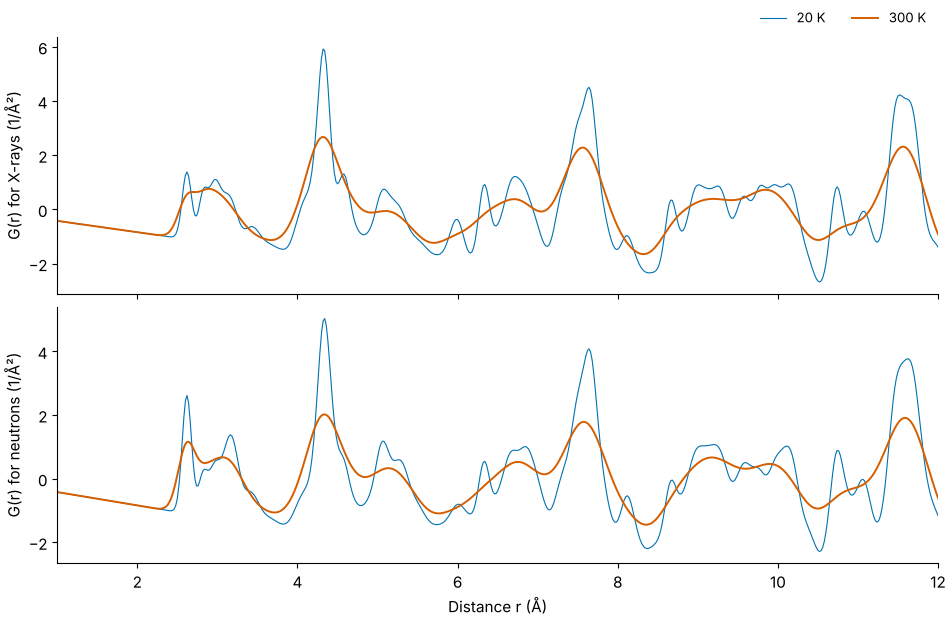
The reduced pair distribution function of S130 at 20 and 300 K, weighted for X-rays and for neutrons. The peaks' widths come from harmonic vibration alone, with no instrument's blur.

#### Kinetic energies and isotopes

An atom's kinetic energy K is half of its share of every mode's energy, and its mean force constant is its mass times its mean square angular frequency. K exceeds the classical 3kT/2 by an amount that, when hot, goes as the force constant over the mass, so among one element's sites the stiffest draws the heavy isotopes most. Modes too soft to count elsewhere are given their classical energy here. For a nominal isotope one unit heavier than the element's mean mass m, whether or not it has one, ln β = (K/kT − 3/2)/(m + 1), to first order in the mass. For the first site below at 300 K that is (41.606/25.852 − 1.5)/(6.94 + 1) = 13.78×10⁻³. Between two phases at equilibrium the difference of their 1000 ln β is the vibrational part of the fractionation, per thousand. In the heaviest elements the nucleus's size matters more.

| Element | Atoms | Nearest neighbour (Å) | K at 20 K (meV) | K at 300 K | K at 600 K | Force constant (N/m) | 1000 ln β at 300 K | At 600 K |
| --- | --- | --- | --- | --- | --- | --- | --- | --- |
| Li | 1 | 2.881 | 17.909 | 41.606 | 78.987 | 16 | 13.78 | 3.49 |
| Na | 1 | 3.154 | 12.636 | 40.203 | 78.273 | 26 | 2.30 | 0.58 |
| Na | 1 | 3.146 | 12.318 | 40.126 | 78.234 | 25 | 2.17 | 0.55 |
| Na | 1 | 3.159 | 12.417 | 40.151 | 78.247 | 25 | 2.21 | 0.56 |
| Cu | 1 | 2.594 | 9.579 | 39.684 | 78.011 | 46 | 0.54 | 0.14 |
| Cu | 1 | 2.613 | 9.565 | 39.672 | 78.005 | 45 | 0.54 | 0.13 |
| Cu | 1 | 2.595 | 9.546 | 39.674 | 78.006 | 45 | 0.54 | 0.13 |
| Ga | 1 | 2.948 | 7.194 | 39.296 | 77.816 | 29 | 0.28 | 0.07 |
| Ga | 1 | 3.041 | 6.054 | 39.124 | 77.730 | 19 | 0.19 | 0.05 |
| Ag | 1 | 2.804 | 6.884 | 39.260 | 77.798 | 41 | 0.17 | 0.04 |
| Ag | 1 | 2.826 | 5.831 | 39.101 | 77.718 | 28 | 0.11 | 0.03 |
| Ag | 1 | 2.906 | 5.642 | 39.076 | 77.706 | 26 | 0.11 | 0.03 |
| I | 1 | 2.619 | 8.341 | 39.468 | 77.902 | 70 | 0.21 | 0.05 |
| I | 1 | 2.948 | 7.194 | 39.262 | 77.799 | 49 | 0.15 | 0.04 |
| I | 1 | 2.613 | 8.956 | 39.573 | 77.955 | 80 | 0.24 | 0.06 |
| I | 1 | 2.623 | 8.040 | 39.421 | 77.879 | 65 | 0.19 | 0.05 |
| I | 1 | 2.594 | 8.917 | 39.577 | 77.957 | 81 | 0.24 | 0.06 |
| I | 1 | 2.625 | 7.157 | 39.282 | 77.809 | 51 | 0.15 | 0.04 |
| I | 1 | 2.906 | 6.169 | 39.134 | 77.735 | 36 | 0.11 | 0.03 |
| I | 1 | 2.595 | 7.310 | 39.339 | 77.838 | 57 | 0.17 | 0.04 |
| I | 1 | 2.972 | 6.552 | 39.182 | 77.759 | 41 | 0.12 | 0.03 |
| I | 1 | 3.062 | 6.000 | 39.108 | 77.722 | 33 | 0.10 | 0.03 |
| I | 1 | 3.154 | 6.106 | 39.125 | 77.730 | 35 | 0.10 | 0.03 |
| I | 1 | 2.881 | 6.463 | 39.180 | 77.757 | 41 | 0.12 | 0.03 |

### Limits

As a test, six supercells were drawn from the harmonic phonons' own distribution of displacements, with zero-point motion. This is the rms force that the harmonic constants miss in them, as a share of the whole, at the first of 100, 300 and 600 K where it passes 40%. The test's supercell is smaller than the phonons', and has harmonic constants of its own. A large share need not shift an element's mean frequency much.

| T (K) | All atoms of S130 | Li | Na | Cu | Ga | Ag | I |
| --- | --- | --- | --- | --- | --- | --- | --- |
| 300 | 54% | 74% | 45% | 50% | 51% | 69% | 50% |

The motion is harmonic, so the peaks are symmetric. These values have no error bar of their own. For these phonons DFT's structure of S130 was relaxed afresh in the learned potential, which changed it by −0.8% in volume and up to 0.65 Å in an atom's place. The phonons are those of the result, which can differ from the search's structure too. In S130 54% of the rms force at 300 K isn't harmonic, so its values at that temperature and above are rough. No separate long-range electric term is added to the phonons, so the splitting of longitudinal from transverse optical modes is missing at Γ and rough near it. A shell ends at the widest gap in its distances that begins within 1.35 times the shortest. For loose contacts a small change of structure can move that end far, so their counts and means can't be compared between polymorphs. The Ga–Cu contacts stop at 3.394 Å, and the next is at 4.459 Å. The Ga–Ga contacts stop at 3.251 Å, and the next is at 4.328 Å.

## Optical properties of Na3LiGa2Cu3Ag3I12 in polymorph S130

It is one ordered structure, in space group Pm.

#### Set-up

The cell has 24 atoms, and these vectors in Å, which fix the axes x, y and z and all fractional coordinates: a₁ = (0.0000, -4.3833, 0.0000); a₂ = (-6.2812, 0.0000, 0.0325); a₃ = (1.5652, 0.0000, -26.2871). The ground state is that of r²SCAN+rVV10 in VASP, at 600 eV on a 5×4×1 mesh, with 224 valence electrons.

```
       N       E                     dE             d eps       ncg     rms          rms(c)
DAV:   1    -0.431043322927E+03   -0.43104E+03   -0.81403E+00  3760   0.199E+01    0.595E+00
DAV:   2    -0.430828177204E+03    0.21515E+00   -0.28375E+00  3608   0.208E+01    0.489E+00
DAV:   3    -0.430817155476E+03    0.11022E-01   -0.68845E-01  4128   0.709E+00    0.336E+00
DAV:   4    -0.430823389788E+03   -0.62343E-02   -0.14245E-01  4256   0.231E+00    0.280E+00
DAV:   5    -0.430824899119E+03   -0.15093E-02   -0.36319E-02  4184   0.206E+00    0.227E+00
DAV:   6    -0.430826421291E+03   -0.15222E-02   -0.33452E-02  4464   0.145E+00    0.194E+00
DAV:   7    -0.430825553864E+03    0.86743E-03   -0.21664E-02  4344   0.866E-01    0.855E-01
DAV:   8    -0.430826184272E+03   -0.63041E-03   -0.89316E-03  4064   0.898E-01    0.919E-01
DAV:   9    -0.430827344316E+03   -0.11600E-02   -0.43850E-03  4160   0.517E-01    0.279E+00
DAV:  10    -0.430826938590E+03    0.40573E-03   -0.24319E-03  4128   0.425E-01    0.146E+00
DAV:  11    -0.430825883008E+03    0.10556E-02   -0.17691E-03  4008   0.393E-01    0.182E-01
DAV:  12    -0.430826212683E+03   -0.32968E-03   -0.35732E-04  3952   0.143E-01    0.599E-01
DAV:  13    -0.430826126170E+03    0.86513E-04   -0.56700E-05  3024   0.358E-02    0.451E-01
DAV:  14    -0.430826165412E+03   -0.39242E-04   -0.12734E-05  2224   0.401E-02    0.490E-01
DAV:  15    -0.430826002128E+03    0.16328E-03   -0.30218E-05  2448   0.644E-02    0.126E-01
DAV:  16    -0.430826021968E+03   -0.19840E-04   -0.34326E-05  2576   0.544E-02    0.152E-01
DAV:  17    -0.430825980501E+03    0.41467E-04   -0.13093E-05  2024   0.248E-02    0.646E-02
DAV:  18    -0.430825969530E+03    0.10971E-04   -0.44965E-06  1576   0.155E-02    0.377E-02
DAV:  19    -0.430825970922E+03   -0.13921E-05   -0.32192E-06  1464   0.151E-02
   1 F= -.43082597E+03 E0= -.43082597E+03  d E =-.650080E-55
```

Its density was then held while many empty bands were found on other meshes. ε₂ is the sum of the squared dipoles of all the vertical transitions at each energy, broadened by Gaussians of 0.1 eV, since tetrahedra need too much memory in so large a cell. This treats electrons and holes as independent, so it has no excitons, no local fields and no transitions that need a phonon. These are the optical run's main settings.

```
ENCUT = 600
NBANDS = 320
ISMEAR = 0
SIGMA = 0.1
METAGGA = R2SCAN
LUSE_VDW = True
BPARAM = 11.95
CPARAM = 0.0093
ICHARG = 11
LOPTICS = True
OMEGAMAX = 120
NEDOS = 12001
CSHIFT = 1e-06
```

#### Convergence

Both meshes are moved off Γ by half a step, along each axis that has more than one point. A point that lies right on a light band's edge gives that edge too much weight, and here the edge is at Γ.

On the 8×6×1 mesh VASP's real part begins with the static tensor:

```
  frequency dependent      REAL DIELECTRIC FUNCTION (independent particle, no local field effects) density-density
     E(ev)        X           Y           Z
    0.000000    5.920598    6.092764    5.499411
```

On the 11×8×2 mesh VASP's real part begins with the static tensor:

```
  frequency dependent      REAL DIELECTRIC FUNCTION (independent particle, no local field effects) density-density
     E(ev)        X           Y           Z
    0.000000    5.922100    6.118055    5.494727
```

| Mesh | Distinct points | Bands | Complete to (eV) | Least direct gap (eV) | ε₁(0) along x | Along y | Along z | Mean |
| --- | --- | --- | --- | --- | --- | --- | --- | --- |
| 8×6×1 | 12 | 320 | 22.1 | 1.795 | 5.919 | 6.091 | 5.498 | 5.836 |
| 11×8×2 | 48 | 320 | 22.01 | 1.681 | 5.920 | 6.116 | 5.494 | 5.843 |

A run is complete up to its top band's lowest level, measured from the valence top. VASP rounds the number of bands up to suit its processors, so two meshes can have unlike numbers. The finer mesh is the one used from here on. As a check, the static limit was also summed directly from the dipoles at the mesh's points, as ε = 1 + (8π e²/V) Σ w r²/ΔE, where r² is the squared dipole as a mean over x, y and z, with e² = 14.400 eV Å, V = 723.52 Å³ and w each point's weight with its spins. That gives 5.844, against 5.845 from VASP. Up to 20 eV, where both runs are complete, this sum is 5.797 on the coarser mesh and 5.805 on the finer. The table shows how this sum and the oscillator strengths build up with the transitions' energy.

| Up to (eV) | ε₁(0) so far | Electrons' worth of strength |
| --- | --- | --- |
| 2 | 1.090 | 0.16 |
| 3 | 1.694 | 2.26 |
| 4 | 2.401 | 6.87 |
| 5 | 3.066 | 13.98 |
| 6 | 3.656 | 23.39 |
| 7 | 4.287 | 37.37 |
| 8 | 4.803 | 52.53 |
| 9 | 5.157 | 65.83 |
| 10 | 5.378 | 76.22 |
| 12 | 5.589 | 89.21 |
| 14 | 5.680 | 97.22 |
| 16 | 5.739 | 104.17 |
| 18 | 5.780 | 110.33 |
| 20 | 5.805 | 114.97 |
| 22 | 5.821 | 118.74 |
| 24 | 5.832 | 121.68 |
| 26 | 5.837 | 123.31 |
| 28 | 5.838 | 123.76 |
| 30 | 5.839 | 124.10 |
| all | 5.844 | 129.23 |

A complete set of bands would give about the cell's 224 electrons, so 95 are missing, all in transitions above 22.01 eV. One electron's strength at the energy ΔE adds (4π e² ħ²/mV)/ΔE² = 1.91 eV²/ΔE² to the static permittivity. So the permittivity here is too low, by at most 95 × 1.91/22.01² = 0.37, and by less as far as those transitions lie higher.

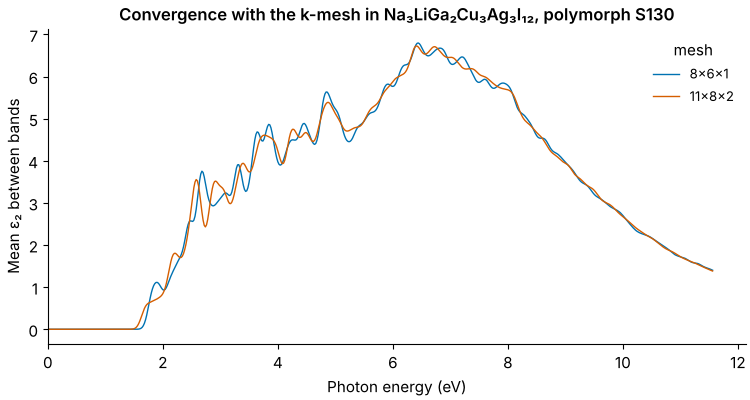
The mean ε₂ of transitions between bands on each k-mesh, as calculated, with no shift and no further smoothing.

#### The gap

The band edges were sought on the finer mesh and in a further run at the held density, at Γ and at the band edges' own points. These are VASP's levels in eV round the gap, where the edges and the least direct gap lie.

```
 k-point     2 :       0.0000    0.0000    0.0000
  band No.  band energies     occupation
    111       3.4875      2.00000
    112       3.5415      2.00000
    113       5.1184      0.00000
    114       5.2401      0.00000
 k-point     3 :      -0.5000    0.0000    0.0000
  band No.  band energies     occupation
    111       2.6390      2.00000
    112       2.9536      2.00000
    113       5.0029      0.00000
    114       5.5087      0.00000
```

So r²SCAN+rVV10 has the valence top at Γ and the conduction bottom at (-0.5, 0, 0), and its gap is 5.0029 − 3.5415 = 1.461 eV. The least direct gap is 1.577 eV, at Γ.

A semilocal functional tends to make gaps too narrow, so the levels were calculated again in the hybrid HSE06. A gap needs fewer k-points than a spectrum does. It was run at 500 eV on a 4×3×1 mesh, with the band edges' own points added at no weight where the mesh lacks them. r²SCAN was run first with the same settings and no rVV10, to give the starting orbitals and a gap to compare with.

```
 k-point     1 :       0.0000    0.0000    0.0000
  band No.  band energies     occupation
    111       3.5075      2.00000
    112       3.5633      2.00000
    113       5.1587      0.00000
    114       5.2762      0.00000
 k-point     3 :       0.5000    0.0000    0.0000
  band No.  band energies     occupation
    111       2.6644      2.00000
    112       2.9793      2.00000
    113       5.0278      0.00000
    114       5.5472      0.00000
```

Its gap is 5.0278 − 3.5633 = 1.465 eV, and its least direct gap among these few points 1.595 eV. The hybrid then took these settings and cycles.

```
ENCUT = 500
NBANDS = 128
GGA = PE
LHFCALC = True
HFSCREEN = 0.20787
PRECFOCK = Fast
```

```
       N       E                     dE             d eps       ncg     rms          rms(c)
DAV:   1    -0.629595338059E+02   -0.62960E+02   -0.30290E+00  2504   0.180E+01    0.184E+00
DAV:   2    -0.630521244492E+02   -0.92591E-01   -0.11086E+00  2184   0.611E+00    0.266E+00
DAV:   3    -0.630442175094E+02    0.79069E-02   -0.13948E-01  2584   0.318E+00    0.307E+00
DAV:   4    -0.630442489889E+02   -0.31479E-04   -0.45427E-02  2672   0.126E+00    0.269E+00
DAV:   5    -0.630432964519E+02    0.95254E-03   -0.56909E-03  2016   0.719E-01    0.211E+00
DAV:   6    -0.630429053029E+02    0.39115E-03   -0.15980E-03  1408   0.317E-01    0.166E+00
DAV:   7    -0.630428339818E+02    0.71321E-04   -0.96783E-04  1224   0.152E-01
   1 F= -.63042834E+02 E0= -.63042834E+02  d E =-.660953E-55
```

These are its levels at every point that was run.

```
 k-point     1 :       0.0000    0.0000    0.0000
  band No.  band energies     occupation
    111       2.8241      2.00000
    112       2.8578      2.00000
    113       5.2889      0.00000
    114       5.3606      0.00000
 k-point     2 :       0.2500    0.0000    0.0000
  band No.  band energies     occupation
    111       2.1761      2.00000
    112       2.4939      2.00000
    113       5.4554      0.00000
    114       6.1050      0.00000
 k-point     3 :       0.5000    0.0000    0.0000
  band No.  band energies     occupation
    111       1.8295      2.00000
    112       2.1404      2.00000
    113       5.2002      0.00000
    114       5.6879      0.00000
 k-point     4 :       0.0000    0.3333    0.0000
  band No.  band energies     occupation
    111       2.4558      2.00000
    112       2.5330      2.00000
    113       5.5288      0.00000
    114       5.5671      0.00000
 k-point     5 :       0.2500    0.3333    0.0000
  band No.  band energies     occupation
    111       2.3727      2.00000
    112       2.4392      2.00000
    113       5.3567      0.00000
    114       5.9140      0.00000
 k-point     6 :       0.5000    0.3333    0.0000
  band No.  band energies     occupation
    111       1.9660      2.00000
    112       2.1642      2.00000
    113       5.3736      0.00000
    114       5.6883      0.00000
```

The valence top lies at Γ and the conduction bottom at (0.5, 0, 0), so the gap is 5.2002 − 2.8578 = 2.342 eV. Among these points the least direct gap is 2.431 eV, at Γ. At the same settings the hybrid thus changes the gap by +0.878 eV. Those settings, with no rVV10, a lower cutoff and fewer points, take the gap from r²SCAN+rVV10's 1.461 to 1.464 eV, which no error bar here covers. Against the gap of the spectrum's own bands, HSE06's lies 2.3424 − 1.4614 = 0.8810 eV higher. Moving all their empty levels up by that puts their least direct gap at 1.577 + 0.881 = 2.46 eV.

For an error bar both were run again on a 3×2×1 mesh. First r²SCAN, then HSE06:

```
 k-point     1 :       0.0000    0.0000    0.0000
  band No.  band energies     occupation
    111       3.5227      2.00000
    112       3.5798      2.00000
    113       5.1622      0.00000
    114       5.2732      0.00000
 k-point     5 :      -0.5000    0.0000    0.0000
  band No.  band energies     occupation
    111       2.6776      2.00000
    112       2.9934      2.00000
    113       5.0200      0.00000
    114       5.5510      0.00000
```

```
 k-point     1 :       0.0000    0.0000    0.0000
  band No.  band energies     occupation
    111       2.8294      2.00000
    112       2.8621      2.00000
    113       5.2947      0.00000
    114       5.3620      0.00000
 k-point     5 :      -0.5000    0.0000    0.0000
  band No.  band energies     occupation
    111       1.8390      2.00000
    112       2.1537      2.00000
    113       5.1914      0.00000
    114       5.6886      0.00000
```

Here the gaps are 5.0200 − 3.5798 = 1.440 eV and 5.1914 − 2.8621 = 2.329 eV, so the hybrid's change is +0.889 eV. HSE06's gaps on the two meshes differ by |2.3424 − 2.3293| = 0.0131 eV.

Heavy atoms' orbitals make up part of the band edges, so r²SCAN was also run with spinors and spin–orbit coupling, self-consistently on a 3×2×1 mesh with the band edges' own points added. Without the coupling it gave edges that are already printed above. These are the edges with it, where each level holds one electron.

```
 k-point     1 :       0.0000    0.0000    0.0000
  band No.  band energies     occupation
    221       3.5685      1.00000
    222       3.5685      1.00000
    223       3.6899      1.00000
    224       3.6899      1.00000
    225       5.1667      0.00000
    226       5.1667      0.00000
    227       5.2796      0.00000
    228       5.2796      0.00000
 k-point     5 :      -0.5000    0.0000    0.0000
  band No.  band energies     occupation
    221       2.7051      1.00000
    222       2.7051      1.00000
    223       3.0059      1.00000
    224       3.0059      1.00000
    225       5.0216      0.00000
    226       5.0216      0.00000
    227       5.5517      0.00000
    228       5.5517      0.00000
```

The gap goes from 5.0200 − 3.5798 = 1.440 eV to 5.0216 − 3.6899 = 1.332 eV, a change of -0.108 eV. Added to HSE06's gap, that gives 2.23 eV. The spectrum below leaves the coupling out.

#### Which transitions are allowed

A transition's oscillator strength along an axis is f = ΔE |r|² / (ħ²/2m), with r the dipole between its two states, read from VASP's file WAVEDER. It is added up over degenerate levels, for one spin. ħ²/2m is 3.810 eV Å². Here and below, physical constants are CODATA's. V1 is the highest filled band and C1 the lowest empty one. Here a transition counts as allowed if f reaches 0.05 along some axis, as forbidden if it stays under 0.001, and as weak in between. These are the lowest at the points of the further run, among those from at most the 11 highest filled bands to at most the 7 lowest empty ones, with r²SCAN+rVV10's own energies.

At (0.045, -0.062, 0.25):

| ΔE (eV) | From | To | r² along x, y, z (Å²) | f along x | f along y | f along z | Kind |
| --- | --- | --- | --- | --- | --- | --- | --- |
| 1.681 | V1 (Cu d 60% and I p 32%) | C1 (I s 27%, Ga p 16%, I p 16%, Ag s 13% and Cu s 12%) | 0.7957, 1.6603, 0.0117 | 0.3510 | 0.7324 | 0.0052 | allowed |
| 1.758 | V2 (Cu d 60% and I p 31%) | C1 (I s 27%, Ga p 16%, I p 16%, Ag s 13% and Cu s 12%) | 0.9956, 0.3031, 0.0829 | 0.4594 | 0.1399 | 0.0382 | allowed |
| 1.844 | V3 (Cu d 61% and I p 30%) | C1 (I s 27%, Ga p 16%, I p 16%, Ag s 13% and Cu s 12%) | 0.0083, 0.0019, 1.2247 | 0.0040 | 0.0009 | 0.5928 | allowed |
| 1.860 | V1 (Cu d 60% and I p 32%) | C2 (I s 21%, I p 20%, Ga p 19% and Ag s 17%) | 0.1001, 0.1252, 0.0007 | 0.0488 | 0.0611 | 0.0003 | allowed |
| 1.919 | V1 (Cu d 60% and I p 32%) | C3 (I p 23%, Ga p 19%, Ag s 17% and I s 13%) | 0.0017, 0.1214, 0.0101 | 0.0008 | 0.0612 | 0.0051 | allowed |
| 1.937 | V2 (Cu d 60% and I p 31%) | C2 (I s 21%, I p 20%, Ga p 19% and Ag s 17%) | 0.1030, 0.1155, 0.0194 | 0.0524 | 0.0587 | 0.0098 | allowed |
| 1.942 | V4 (Cu d 67% and I p 26%) | C1 (I s 27%, Ga p 16%, I p 16%, Ag s 13% and Cu s 12%) | 0.0008, 0.0235, 0.0047 | 0.0004 | 0.0120 | 0.0024 | weak |
| 1.997 | V2 (Cu d 60% and I p 31%) | C3 (I p 23%, Ga p 19%, Ag s 17% and I s 13%) | 0.0076, 0.0639, 0.1216 | 0.0040 | 0.0335 | 0.0638 | allowed |
| 2.023 | V3 (Cu d 61% and I p 30%) | C2 (I s 21%, I p 20%, Ga p 19% and Ag s 17%) | 0.0190, 0.0402, 0.1463 | 0.0101 | 0.0213 | 0.0777 | allowed |
| 2.053 | V5 (Cu d 59% and I p 28%) | C1 (I s 27%, Ga p 16%, I p 16%, Ag s 13% and Cu s 12%) | 0.0278, 0.0074, 0.1020 | 0.0150 | 0.0040 | 0.0550 | allowed |
| 2.083 | V3 (Cu d 61% and I p 30%) | C3 (I p 23%, Ga p 19%, Ag s 17% and I s 13%) | 0.1784, 0.0936, 0.0017 | 0.0975 | 0.0512 | 0.0009 | allowed |
| 2.121 | V4 (Cu d 67% and I p 26%) | C2 (I s 21%, I p 20%, Ga p 19% and Ag s 17%) | 0.0029, 0.3940, 0.0002 | 0.0016 | 0.2194 | 0.0001 | allowed |

At Γ:

| ΔE (eV) | From | To | r² along x, y, z (Å²) | f along x | f along y | f along z | Kind |
| --- | --- | --- | --- | --- | --- | --- | --- |
| 1.577 | V1 (Cu d 60% and I p 32%) | C1 (I s 28%, Cu s 17%, I p 15%, Ag s 14% and Ga p 11%) | 0.0000, 3.9701, 0.0000 | 0.0000 | 1.6432 | 0.0000 | allowed |
| 1.631 | V2 (Cu d 57% and I p 34%) | C1 (I s 28%, Cu s 17%, I p 15%, Ag s 14% and Ga p 11%) | 2.8545, 0.0000, 0.0057 | 1.2219 | 0.0000 | 0.0024 | allowed |
| 1.699 | V1 (Cu d 60% and I p 32%) | C2 (I s 25%, Ga p 19%, I p 17% and Ag s 16%) | 0.0000, 0.0060, 0.0000 | 0.0000 | 0.0027 | 0.0000 | weak |
| 1.753 | V2 (Cu d 57% and I p 34%) | C2 (I s 25%, Ga p 19%, I p 17% and Ag s 16%) | 0.0330, 0.0000, 0.0232 | 0.0152 | 0.0000 | 0.0107 | weak |
| 1.797 | V3 (Cu d 63% and I p 29%) | C1 (I s 28%, Cu s 17%, I p 15%, Ag s 14% and Ga p 11%) | 0.0017, 0.0000, 1.4930 | 0.0008 | 0.0000 | 0.7042 | allowed |
| 1.834 | V4 (Cu d 66% and I p 27%) | C1 (I s 28%, Cu s 17%, I p 15%, Ag s 14% and Ga p 11%) | 0.0000, 0.0274, 0.0000 | 0.0000 | 0.0132 | 0.0000 | weak |
| 1.854 | V1 (Cu d 60% and I p 32%) | C3 (Ag s 21%, I s 17%, I p 17% and Ga p 15%) | 0.0000, 0.0697, 0.0000 | 0.0000 | 0.0339 | 0.0000 | weak |
| 1.908 | V2 (Cu d 57% and I p 34%) | C3 (Ag s 21%, I s 17%, I p 17% and Ga p 15%) | 0.0592, 0.0000, 0.0292 | 0.0296 | 0.0000 | 0.0146 | weak |
| 1.919 | V3 (Cu d 63% and I p 29%) | C2 (I s 25%, Ga p 19%, I p 17% and Ag s 16%) | 0.0012, 0.0000, 0.0532 | 0.0006 | 0.0000 | 0.0268 | weak |
| 1.946 | V5 (Cu d 57%, I p 29% and Ga s 10%) | C1 (I s 28%, Cu s 17%, I p 15%, Ag s 14% and Ga p 11%) | 0.0038, 0.0000, 0.0452 | 0.0019 | 0.0000 | 0.0231 | weak |
| 1.956 | V4 (Cu d 66% and I p 27%) | C2 (I s 25%, Ga p 19%, I p 17% and Ag s 16%) | 0.0000, 0.8882, 0.0000 | 0.0000 | 0.4559 | 0.0000 | allowed |
| 2.068 | V5 (Cu d 57%, I p 29% and Ga s 10%) | C2 (I s 25%, Ga p 19%, I p 17% and Ag s 16%) | 0.0110, 0.0000, 0.0407 | 0.0060 | 0.0000 | 0.0221 | weak |

At (-0.5, 0, 0):

| ΔE (eV) | From | To | r² along x, y, z (Å²) | f along x | f along y | f along z | Kind |
| --- | --- | --- | --- | --- | --- | --- | --- |
| 2.049 | V1 (Cu d 70% and I p 23%) | C1 (Ga p 32%, I p 28%, Ag s 15% and I d 11%) | 0.0647, 0.0000, 0.0648 | 0.0348 | 0.0000 | 0.0348 | weak |
| 2.364 | V2 (Cu d 71% and I p 21%) | C1 (Ga p 32%, I p 28%, Ag s 15% and I d 11%) | 0.0000, 0.0209, 0.0000 | 0.0000 | 0.0130 | 0.0000 | weak |
| 2.410 | V3 (Cu d 83% and I p 12%) | C1 (Ga p 32%, I p 28%, Ag s 15% and I d 11%) | 0.0560, 0.0000, 0.0885 | 0.0355 | 0.0000 | 0.0560 | allowed |
| 2.555 | V1 (Cu d 70% and I p 23%) | C2 (Ag s 33%, Cu d 20%, I p 18% and I d 12%) | 0.0000, 0.0322, 0.0000 | 0.0000 | 0.0216 | 0.0000 | weak |
| 2.606 | V4 (Cu d 85% and I p 10%) | C1 (Ga p 32%, I p 28%, Ag s 15% and I d 11%) | 0.2463, 0.0000, 0.0568 | 0.1684 | 0.0000 | 0.0388 | allowed |
| 2.632 | V5 (Cu d 86% and I p 10%) | C1 (Ga p 32%, I p 28%, Ag s 15% and I d 11%) | 0.0000, 0.0153, 0.0000 | 0.0000 | 0.0106 | 0.0000 | weak |
| 2.691 | V6 (Cu d 91%) | C1 (Ga p 32%, I p 28%, Ag s 15% and I d 11%) | 0.0205, 0.0000, 0.0068 | 0.0145 | 0.0000 | 0.0048 | weak |
| 2.705 | V7 (Cu d 81% and I p 13%) | C1 (Ga p 32%, I p 28%, Ag s 15% and I d 11%) | 0.0677, 0.0000, 0.0028 | 0.0480 | 0.0000 | 0.0020 | weak |
| 2.733 | V8 (Cu d 94%) | C1 (Ga p 32%, I p 28%, Ag s 15% and I d 11%) | 0.0000, 0.0103, 0.0000 | 0.0000 | 0.0074 | 0.0000 | weak |
| 2.749 | V1 (Cu d 70% and I p 23%) | C3 (I p 31%, Ga p 27% and Ga s 26%) | 0.0000, 0.0005, 0.0000 | 0.0000 | 0.0003 | 0.0000 | forbidden |
| 2.810 | V9 (Cu d 89%) | C1 (Ga p 32%, I p 28%, Ag s 15% and I d 11%) | 0.0000, 0.0097, 0.0000 | 0.0000 | 0.0071 | 0.0000 | weak |
| 2.862 | V1 (Cu d 70% and I p 23%) | C4 (I p 26%, Ga p 23%, Ag s 21% and I d 13%) | 0.0231, 0.0000, 0.1178 | 0.0174 | 0.0000 | 0.0885 | allowed |

The lowest transition, at Γ, goes from Cu d 60% and I p 32% to I s 28%, Cu s 17%, I p 15%, Ag s 14% and Ga p 11%. It is allowed, with f = 1.643 along y.

#### The spectrum

These are rows of VASP's imaginary part, every 0.1 eV and then every 0.5, on the 11×8×2 mesh, from just under the gap, before any shift.

```
  frequency dependent IMAGINARY DIELECTRIC FUNCTION (independent particle, no local field effects) density-density
     E(ev)      X         Y         Z
    1.300000    0.000000    0.000000    0.000000
    1.400000    0.000107    0.000228    0.000002
    1.500000    0.011622    0.024090    0.000243
    1.600000    0.193391    0.360069    0.007127
    1.700000    0.648602    0.887000    0.112810
    1.800000    0.644925    0.738796    0.602060
    1.900000    0.499991    0.829200    0.819271
    2.000000    0.652730    1.208437    0.695273
    2.100000    1.147712    2.214769    0.691913
    2.200000    1.688262    2.843933    0.907525
    2.300000    1.623925    2.675871    0.835125
    2.400000    1.616828    3.607737    0.742272
    2.500000    2.296185    5.605092    0.917629
    2.600000    2.844959    6.477782    1.266643
    2.700000    2.396140    4.301733    1.060884
    2.800000    2.800435    4.372282    1.198535
    2.900000    4.037389    4.730755    1.797211
    3.000000    4.160030    4.173338    1.959782
    3.100000    3.715292    3.941813    1.756340
    3.200000    3.509585    3.602136    1.881091
    3.300000    4.946445    3.669196    2.211795
    3.400000    5.801084    3.383030    2.640244
    3.500000    4.643353    3.460103    2.987393
    3.600000    4.582972    4.076104    3.519466
    3.700000    5.806622    3.579578    4.266349
    3.800000    6.297347    2.910502    4.595644
    3.900000    5.545383    2.960859    5.076094
    4.000000    4.779813    2.840009    5.078371
    4.100000    4.377308    2.686289    4.802593
    4.200000    4.905072    3.414111    5.322922
    4.300000    4.856249    4.071969    5.147171
    4.400000    4.619875    3.933723    5.110632
    4.500000    4.744367    3.921375    5.342376
    4.600000    4.502657    3.922746    4.951662
    4.700000    4.478858    4.352321    5.374384
    4.800000    4.798026    4.772808    6.262747
    4.900000    5.213841    4.810616    6.054901
    5.000000    4.894191    4.697736    5.742688
    5.100000    4.372768    4.401173    5.802845
    5.200000    4.183876    4.645017    5.277980
    5.300000    4.492858    4.854171    4.953063
    5.400000    4.637033    4.863212    4.937863
    5.500000    4.613481    4.971658    5.253005
    5.600000    4.929673    5.151308    5.510501
    5.700000    4.927956    5.538507    5.483123
    5.800000    4.977756    5.919622    5.694367
    5.900000    5.184432    6.021112    5.909095
    6.000000    5.481768    6.194561    5.921282
    6.100000    5.834962    6.118565    6.018831
    6.200000    5.937630    6.266095    6.049207
    6.300000    6.041630    6.880506    6.251610
    6.400000    6.322229    7.194523    6.635713
    6.500000    6.389224    6.844249    6.562612
    6.600000    6.492549    6.650281    6.520036
    6.700000    6.747072    6.755931    6.544969
    6.800000    6.779003    6.808591    6.343574
    6.900000    6.580219    6.709536    6.143594
    7.000000    6.131481    6.888341    6.315361
    7.100000    5.917520    6.927934    6.348449
    7.200000    5.959940    6.432662    6.256003
    7.300000    6.027168    6.107414    6.373278
    7.400000    5.924334    6.240786    6.385667
    7.500000    5.778577    6.081113    6.291045
    7.600000    5.706799    5.901555    6.399460
    7.700000    5.736892    5.740175    6.202814
    7.800000    5.763161    5.698202    5.846525
    7.900000    5.672272    5.763044    5.690847
    8.000000    5.651618    5.866713    5.540871
    8.100000    5.480343    5.712534    5.463165
    8.200000    5.183572    5.225729    5.209822
    8.300000    5.032149    4.829692    4.977964
    8.400000    4.968452    4.628441    4.892710
    8.500000    4.779530    4.457124    4.792464
    8.600000    4.617540    4.313031    4.657609
    8.700000    4.425293    4.060789    4.444482
    8.800000    4.162991    3.919800    4.392471
    8.900000    3.952910    3.950417    4.232719
    9.000000    3.877935    3.967546    3.984288
    9.100000    3.781562    3.828243    3.788338
    9.200000    3.657146    3.576374    3.667482
    9.300000    3.588136    3.403069    3.560528
    9.400000    3.511162    3.244818    3.420640
    9.500000    3.375540    3.159394    3.350025
    9.600000    3.169702    3.068930    3.131851
    9.700000    3.019675    3.034874    2.966602
    9.800000    2.942801    2.981894    2.864823
    9.900000    2.847922    2.821631    2.726922
   10.000000    2.753199    2.660410    2.614274
   10.100000    2.675272    2.509802    2.497606
   10.200000    2.543488    2.405935    2.368186
   10.300000    2.408568    2.309149    2.269387
   10.400000    2.296617    2.225280    2.197158
   10.500000    2.240268    2.138394    2.125118
   10.600000    2.124829    2.020802    2.036831
   10.700000    1.963714    1.931382    1.968998
   10.800000    1.836046    1.876735    1.912062
   10.900000    1.766556    1.807382    1.849345
   11.000000    1.686519    1.720342    1.755635
   11.100000    1.634229    1.659629    1.667511
   11.200000    1.585356    1.608328    1.605558
   11.300000    1.551465    1.481737    1.593032
   11.400000    1.491493    1.416129    1.521591
   11.500000    1.418388    1.392060    1.427269
   12.000000    1.122966    1.165479    1.153383
   12.500000    1.000318    0.985945    1.012158
   13.000000    0.878743    0.914379    0.924337
   13.500000    0.840933    0.820736    0.846349
   14.000000    0.789166    0.779160    0.790634
   14.500000    0.743770    0.739428    0.779785
   15.000000    0.681423    0.661643    0.696439
   15.500000    0.676320    0.651766    0.653722
   16.000000    0.629270    0.607322    0.589274
   16.500000    0.572273    0.575949    0.564185
   17.000000    0.588382    0.596096    0.559268
   17.500000    0.491447    0.501643    0.489780
   18.000000    0.439953    0.454819    0.447676
   18.500000    0.392425    0.398516    0.397800
   19.000000    0.359215    0.360852    0.360959
   19.500000    0.338242    0.332447    0.329246
   20.000000    0.315719    0.324343    0.317035
   20.500000    0.291622    0.292206    0.291526
   21.000000    0.264265    0.270415    0.266626
   21.500000    0.240191    0.248916    0.243070
   22.000000    0.225912    0.228966    0.227921
```

Every transition under 30 eV was moved up by the 0.881 eV that brings the gap to HSE06's, with its dipole kept, and ε₁ was found again. That takes the mean static permittivity from 5.84 to 5.11, with principal values from 4.87 to 5.30.

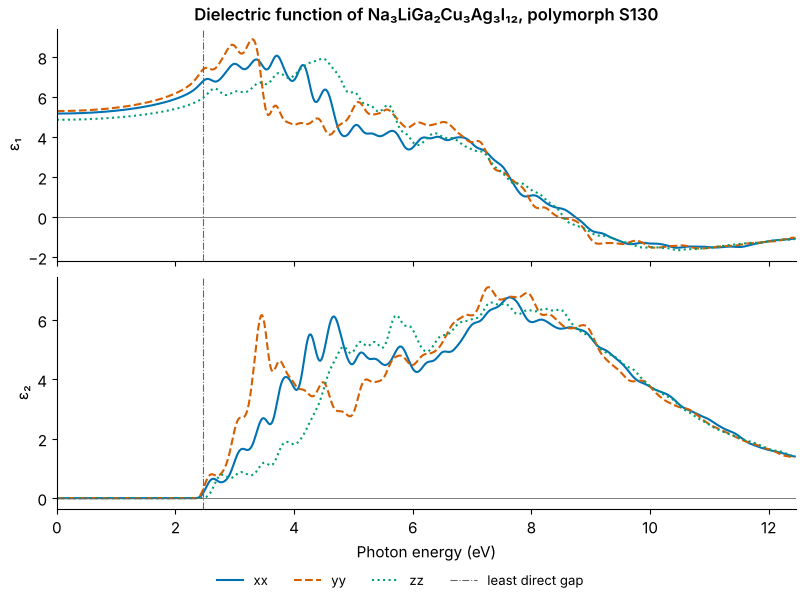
The real (top) and imaginary (bottom) diagonal parts of the dielectric tensor from independent transitions in r²SCAN+rVV10, moved up by 0.88 eV to HSE06's gap, smoothed by 0.05 eV.

The table gives the tensor that results, in the axes above, each value as a mean over 0.02 eV. The complex index is n + ik = √ε, the absorption coefficient is α = 4πk/λ, and the reflectance face on is |(√ε − 1)/(√ε + 1)|². In the table n, k and α are those of the mean of the tensor's diagonal, and R is the mean over its three principal polarisations.

| Energy (eV) | ε₁ xx | ε₁ yy | ε₁ zz | ε₁ xz | ε₂ xx | ε₂ yy | ε₂ zz | ε₂ xz | n | k | α (1/µm) | R (%) |
| --- | --- | --- | --- | --- | --- | --- | --- | --- | --- | --- | --- | --- |
| 0.0 | 5.18 | 5.30 | 4.87 | -0.01 | 0.00 | 0.00 | 0.00 | 0.00 | 2.262 | 0.000 | 0.00 | 15.0 |
| 0.5 | 5.21 | 5.34 | 4.89 | -0.01 | 0.00 | 0.00 | 0.00 | 0.00 | 2.269 | 0.000 | 0.00 | 15.1 |
| 1.0 | 5.32 | 5.47 | 4.98 | -0.01 | 0.00 | 0.00 | 0.00 | 0.00 | 2.293 | 0.000 | 0.00 | 15.4 |
| 1.5 | 5.53 | 5.72 | 5.14 | -0.01 | 0.00 | 0.00 | 0.00 | 0.00 | 2.337 | 0.000 | 0.00 | 16.0 |
| 1.6 | 5.59 | 5.79 | 5.18 | -0.01 | 0.00 | 0.00 | 0.00 | 0.00 | 2.349 | 0.000 | 0.00 | 16.2 |
| 1.7 | 5.65 | 5.87 | 5.23 | -0.01 | 0.00 | 0.00 | 0.00 | 0.00 | 2.363 | 0.000 | 0.00 | 16.4 |
| 1.8 | 5.73 | 5.96 | 5.28 | -0.01 | 0.00 | 0.00 | 0.00 | 0.00 | 2.378 | 0.000 | 0.00 | 16.6 |
| 1.9 | 5.81 | 6.06 | 5.34 | 0.00 | 0.00 | 0.00 | 0.00 | 0.00 | 2.395 | 0.000 | 0.00 | 16.9 |
| 2.0 | 5.90 | 6.18 | 5.41 | 0.00 | 0.00 | 0.00 | 0.00 | 0.00 | 2.415 | 0.000 | 0.00 | 17.2 |
| 2.1 | 6.02 | 6.33 | 5.49 | 0.00 | 0.00 | 0.00 | 0.00 | 0.00 | 2.438 | 0.000 | 0.00 | 17.5 |
| 2.2 | 6.15 | 6.51 | 5.58 | 0.00 | 0.00 | 0.00 | 0.00 | 0.00 | 2.466 | 0.000 | 0.00 | 17.9 |
| 2.3 | 6.32 | 6.75 | 5.69 | 0.01 | 0.00 | 0.00 | 0.00 | 0.00 | 2.501 | 0.000 | 0.00 | 18.3 |
| 2.4 | 6.59 | 7.13 | 5.83 | 0.02 | 0.00 | 0.00 | 0.00 | 0.00 | 2.553 | 0.000 | 0.00 | 19.1 |
| 2.5 | 6.93 | 7.54 | 6.04 | 0.04 | 0.28 | 0.51 | 0.01 | -0.02 | 2.615 | 0.051 | 1.30 | 19.9 |
| 2.6 | 6.87 | 7.33 | 6.37 | 0.12 | 0.70 | 0.88 | 0.17 | 0.00 | 2.621 | 0.111 | 2.93 | 20.1 |
| 2.7 | 6.72 | 7.48 | 6.45 | 0.17 | 0.59 | 0.71 | 0.70 | 0.14 | 2.627 | 0.126 | 3.46 | 20.2 |
| 2.8 | 7.05 | 7.97 | 6.11 | 0.08 | 0.52 | 0.88 | 0.82 | 0.27 | 2.658 | 0.139 | 3.93 | 20.6 |
| 2.9 | 7.44 | 8.53 | 6.10 | -0.03 | 0.69 | 1.34 | 0.66 | 0.28 | 2.718 | 0.165 | 4.86 | 21.4 |
| 3.0 | 7.74 | 8.66 | 6.32 | -0.09 | 1.27 | 2.43 | 0.73 | 0.34 | 2.765 | 0.267 | 8.11 | 22.3 |
| 3.1 | 7.46 | 8.04 | 6.25 | -0.29 | 1.71 | 2.78 | 0.92 | 0.37 | 2.712 | 0.332 | 10.44 | 21.9 |
| 3.2 | 7.35 | 8.46 | 6.23 | -0.51 | 1.59 | 2.72 | 0.81 | 0.26 | 2.729 | 0.313 | 10.14 | 21.9 |
| 3.3 | 7.80 | 9.07 | 6.47 | -0.56 | 1.73 | 3.95 | 0.74 | -0.05 | 2.815 | 0.380 | 12.72 | 23.3 |
| 3.4 | 7.93 | 8.23 | 6.77 | -0.38 | 2.47 | 6.03 | 0.99 | -0.19 | 2.821 | 0.561 | 19.33 | 24.6 |
| 3.5 | 7.34 | 5.38 | 6.62 | -0.24 | 2.79 | 6.20 | 1.27 | -0.09 | 2.622 | 0.652 | 23.14 | 23.6 |
| 3.6 | 7.48 | 5.06 | 6.73 | -0.44 | 2.33 | 4.06 | 1.03 | 0.03 | 2.579 | 0.480 | 17.50 | 21.6 |
| 3.7 | 8.27 | 5.80 | 7.23 | -0.66 | 3.06 | 4.54 | 1.31 | -0.19 | 2.719 | 0.546 | 20.47 | 23.5 |
| 3.8 | 7.63 | 4.85 | 7.17 | -0.65 | 4.09 | 4.61 | 1.85 | -0.60 | 2.645 | 0.665 | 25.61 | 23.5 |
| 3.9 | 6.95 | 4.77 | 6.91 | -0.29 | 4.10 | 4.11 | 1.91 | -0.82 | 2.577 | 0.655 | 25.89 | 22.5 |
| 4.0 | 6.70 | 4.55 | 7.06 | -0.06 | 3.67 | 3.86 | 1.77 | -0.72 | 2.544 | 0.609 | 24.71 | 21.9 |
| 4.1 | 7.54 | 4.76 | 7.39 | -0.11 | 3.67 | 3.65 | 1.94 | -0.72 | 2.628 | 0.588 | 24.41 | 22.6 |
| 4.2 | 7.62 | 4.62 | 7.65 | 0.08 | 5.21 | 3.63 | 2.28 | -1.14 | 2.667 | 0.695 | 29.58 | 23.7 |
| 4.3 | 5.97 | 4.74 | 7.75 | 0.89 | 5.67 | 3.37 | 2.71 | -1.08 | 2.593 | 0.755 | 32.90 | 23.7 |
| 4.4 | 5.66 | 5.05 | 7.84 | 1.16 | 4.53 | 3.62 | 3.07 | -0.40 | 2.590 | 0.722 | 32.19 | 23.1 |
| 4.5 | 6.51 | 4.51 | 7.98 | 1.12 | 4.80 | 4.05 | 3.67 | 0.00 | 2.638 | 0.791 | 36.09 | 24.1 |
| 4.6 | 6.13 | 3.99 | 7.64 | 0.95 | 5.98 | 3.39 | 4.35 | 0.52 | 2.588 | 0.883 | 41.19 | 23.9 |
| 4.7 | 4.77 | 4.43 | 7.29 | 0.42 | 6.20 | 2.90 | 4.66 | 0.73 | 2.515 | 0.912 | 43.44 | 23.6 |
| 4.8 | 4.03 | 4.69 | 6.83 | 0.04 | 5.37 | 2.96 | 5.16 | 0.63 | 2.454 | 0.916 | 44.57 | 23.2 |
| 4.9 | 4.05 | 4.83 | 6.12 | -0.21 | 4.67 | 2.78 | 4.97 | 0.38 | 2.397 | 0.864 | 42.91 | 22.1 |
| 5.0 | 4.59 | 5.50 | 6.35 | -0.20 | 4.42 | 2.75 | 4.86 | 0.14 | 2.477 | 0.809 | 40.98 | 22.4 |
| 5.1 | 4.58 | 5.87 | 5.97 | -0.21 | 4.98 | 3.61 | 5.36 | 0.05 | 2.515 | 0.925 | 47.79 | 24.0 |
| 5.2 | 4.12 | 5.31 | 5.56 | -0.25 | 4.80 | 4.08 | 5.10 | -0.14 | 2.431 | 0.958 | 50.51 | 23.5 |
| 5.3 | 4.23 | 5.09 | 5.65 | -0.08 | 4.66 | 3.89 | 5.20 | -0.46 | 2.426 | 0.945 | 50.75 | 23.2 |
| 5.4 | 4.04 | 5.16 | 5.20 | 0.41 | 4.71 | 3.93 | 5.27 | -0.38 | 2.395 | 0.968 | 52.97 | 23.3 |
| 5.5 | 4.06 | 5.29 | 5.40 | 0.44 | 4.46 | 3.96 | 4.95 | -0.01 | 2.404 | 0.928 | 51.70 | 22.8 |
| 5.6 | 4.28 | 5.43 | 5.71 | 0.33 | 4.51 | 4.48 | 5.55 | 0.08 | 2.471 | 0.981 | 55.68 | 24.0 |
| 5.7 | 4.34 | 5.01 | 5.05 | 0.25 | 4.89 | 4.76 | 6.28 | 0.12 | 2.445 | 1.086 | 62.71 | 25.0 |
| 5.8 | 3.82 | 4.71 | 4.23 | 0.28 | 5.20 | 4.84 | 5.95 | 0.11 | 2.353 | 1.133 | 66.59 | 24.9 |
| 5.9 | 3.34 | 4.41 | 4.23 | 0.23 | 4.81 | 4.63 | 5.79 | 0.23 | 2.285 | 1.110 | 66.41 | 24.0 |
| 6.0 | 3.44 | 4.62 | 3.69 | 0.09 | 4.31 | 4.41 | 5.73 | 0.18 | 2.250 | 1.071 | 65.13 | 23.2 |
| 6.1 | 3.86 | 4.77 | 3.57 | 0.16 | 4.21 | 4.69 | 5.22 | 0.05 | 2.268 | 1.037 | 64.14 | 22.9 |
| 6.2 | 4.02 | 4.63 | 3.79 | 0.31 | 4.53 | 4.87 | 4.91 | 0.13 | 2.288 | 1.043 | 65.54 | 23.1 |
| 6.3 | 3.90 | 4.58 | 4.14 | 0.34 | 4.61 | 4.86 | 4.97 | 0.32 | 2.302 | 1.046 | 66.76 | 23.2 |
| 6.4 | 4.05 | 4.66 | 4.23 | 0.19 | 4.68 | 4.98 | 5.33 | 0.50 | 2.336 | 1.069 | 69.35 | 23.8 |
| 6.5 | 3.94 | 4.78 | 3.98 | -0.02 | 4.97 | 5.21 | 5.51 | 0.54 | 2.341 | 1.117 | 73.60 | 24.6 |
| 6.6 | 3.81 | 4.70 | 3.95 | -0.20 | 4.90 | 5.64 | 5.49 | 0.47 | 2.337 | 1.143 | 76.49 | 24.9 |
| 6.7 | 3.97 | 4.39 | 3.95 | -0.32 | 5.00 | 5.96 | 5.74 | 0.37 | 2.347 | 1.185 | 80.48 | 25.5 |
| 6.8 | 4.00 | 4.12 | 3.71 | -0.42 | 5.25 | 6.04 | 5.95 | 0.19 | 2.335 | 1.230 | 84.75 | 26.1 |
| 6.9 | 3.96 | 3.88 | 3.50 | -0.32 | 5.57 | 6.22 | 5.95 | -0.02 | 2.324 | 1.272 | 88.99 | 26.6 |
| 7.0 | 3.69 | 3.71 | 3.38 | -0.22 | 5.88 | 6.10 | 6.05 | 0.02 | 2.302 | 1.306 | 92.65 | 27.0 |
| 7.1 | 3.41 | 3.87 | 3.27 | -0.25 | 5.92 | 6.36 | 6.04 | -0.05 | 2.298 | 1.328 | 95.60 | 27.3 |
| 7.2 | 3.38 | 3.58 | 3.29 | -0.18 | 6.09 | 6.98 | 6.34 | -0.09 | 2.317 | 1.396 | 101.89 | 28.4 |
| 7.3 | 3.06 | 2.74 | 2.82 | -0.15 | 6.36 | 7.17 | 6.64 | -0.12 | 2.257 | 1.489 | 110.19 | 29.6 |
| 7.4 | 2.78 | 2.31 | 2.45 | -0.05 | 6.40 | 6.76 | 6.52 | -0.16 | 2.184 | 1.502 | 112.64 | 29.5 |
| 7.5 | 2.60 | 2.30 | 2.27 | 0.00 | 6.54 | 6.66 | 6.53 | -0.01 | 2.167 | 1.518 | 115.42 | 29.7 |
| 7.6 | 2.17 | 2.09 | 1.92 | -0.18 | 6.79 | 6.78 | 6.55 | 0.03 | 2.131 | 1.574 | 121.26 | 30.6 |
| 7.7 | 1.65 | 1.79 | 1.65 | -0.26 | 6.73 | 6.79 | 6.27 | -0.22 | 2.062 | 1.600 | 124.84 | 30.9 |
| 7.8 | 1.17 | 1.60 | 1.73 | -0.05 | 6.50 | 6.73 | 6.16 | -0.41 | 2.018 | 1.602 | 126.67 | 30.8 |
| 7.9 | 1.00 | 1.33 | 1.61 | 0.25 | 6.07 | 6.95 | 6.35 | -0.38 | 1.987 | 1.624 | 130.04 | 31.2 |
| 8.0 | 1.10 | 0.69 | 1.33 | 0.41 | 5.90 | 6.84 | 6.32 | -0.18 | 1.933 | 1.643 | 133.21 | 31.6 |
| 8.1 | 1.07 | 0.40 | 1.23 | 0.48 | 5.99 | 6.34 | 6.28 | 0.08 | 1.893 | 1.638 | 134.47 | 31.6 |
| 8.2 | 0.81 | 0.53 | 1.02 | 0.30 | 6.03 | 6.12 | 6.40 | 0.34 | 1.873 | 1.650 | 137.14 | 31.8 |
| 8.3 | 0.60 | 0.35 | 0.71 | 0.05 | 5.89 | 6.23 | 6.35 | 0.37 | 1.835 | 1.678 | 141.12 | 32.3 |
| 8.4 | 0.48 | 0.09 | 0.55 | -0.07 | 5.75 | 6.05 | 6.30 | 0.24 | 1.792 | 1.685 | 143.43 | 32.6 |
| 8.5 | 0.44 | -0.05 | 0.20 | -0.06 | 5.69 | 5.85 | 6.39 | 0.19 | 1.758 | 1.701 | 146.52 | 33.0 |
| 8.6 | 0.34 | -0.07 | -0.24 | -0.11 | 5.75 | 5.72 | 6.13 | 0.22 | 1.714 | 1.712 | 149.18 | 33.4 |
| 8.7 | 0.08 | -0.13 | -0.36 | -0.25 | 5.76 | 5.72 | 5.82 | 0.15 | 1.678 | 1.717 | 151.44 | 33.7 |
| 8.8 | -0.11 | -0.27 | -0.47 | -0.19 | 5.68 | 5.79 | 5.66 | -0.02 | 1.648 | 1.732 | 154.50 | 34.2 |
| 8.9 | -0.37 | -0.63 | -0.56 | -0.12 | 5.64 | 5.86 | 5.53 | 0.04 | 1.609 | 1.763 | 159.06 | 35.1 |
| 9.0 | -0.67 | -1.12 | -0.77 | -0.19 | 5.42 | 5.64 | 5.43 | -0.03 | 1.534 | 1.791 | 163.40 | 36.3 |
| 9.1 | -0.77 | -1.35 | -0.92 | -0.14 | 5.14 | 5.13 | 5.16 | -0.10 | 1.453 | 1.769 | 163.14 | 36.5 |
| 9.2 | -0.79 | -1.30 | -0.93 | -0.07 | 5.03 | 4.79 | 4.96 | -0.14 | 1.417 | 1.738 | 162.02 | 36.1 |
| 9.3 | -0.96 | -1.29 | -0.98 | 0.02 | 4.93 | 4.60 | 4.87 | -0.07 | 1.386 | 1.732 | 163.22 | 36.3 |
| 9.4 | -1.09 | -1.29 | -1.07 | -0.06 | 4.74 | 4.42 | 4.78 | -0.04 | 1.348 | 1.723 | 164.17 | 36.5 |
| 9.5 | -1.20 | -1.35 | -1.23 | -0.04 | 4.59 | 4.27 | 4.62 | -0.13 | 1.305 | 1.721 | 165.73 | 37.0 |
| 9.6 | -1.33 | -1.33 | -1.25 | 0.03 | 4.38 | 4.02 | 4.42 | -0.13 | 1.258 | 1.699 | 165.31 | 37.0 |
| 9.7 | -1.36 | -1.19 | -1.33 | 0.09 | 4.11 | 3.92 | 4.38 | -0.12 | 1.234 | 1.677 | 164.88 | 36.7 |
| 9.8 | -1.30 | -1.18 | -1.51 | 0.15 | 3.93 | 3.95 | 4.17 | -0.06 | 1.205 | 1.667 | 165.62 | 36.9 |
| 9.9 | -1.27 | -1.31 | -1.52 | 0.17 | 3.87 | 3.97 | 3.94 | 0.03 | 1.181 | 1.663 | 166.82 | 37.2 |
| 10.0 | -1.33 | -1.53 | -1.52 | 0.13 | 3.75 | 3.77 | 3.76 | 0.12 | 1.135 | 1.657 | 167.96 | 37.9 |
| 10.1 | -1.31 | -1.52 | -1.50 | 0.03 | 3.64 | 3.54 | 3.66 | 0.15 | 1.105 | 1.633 | 167.17 | 37.7 |
| 10.2 | -1.36 | -1.51 | -1.55 | -0.04 | 3.58 | 3.36 | 3.53 | 0.10 | 1.076 | 1.621 | 167.62 | 38.0 |
| 10.3 | -1.42 | -1.45 | -1.54 | -0.05 | 3.49 | 3.23 | 3.41 | 0.05 | 1.052 | 1.606 | 167.64 | 38.0 |
| 10.4 | -1.53 | -1.44 | -1.64 | -0.05 | 3.34 | 3.15 | 3.32 | 0.02 | 1.019 | 1.604 | 169.08 | 38.7 |
| 10.5 | -1.53 | -1.41 | -1.66 | 0.00 | 3.13 | 3.06 | 3.08 | 0.00 | 0.979 | 1.579 | 168.00 | 38.9 |
| 10.6 | -1.47 | -1.42 | -1.60 | 0.00 | 3.01 | 3.03 | 2.96 | 0.04 | 0.963 | 1.557 | 167.24 | 38.7 |
| 10.7 | -1.47 | -1.51 | -1.61 | -0.01 | 2.93 | 2.95 | 2.84 | 0.02 | 0.937 | 1.552 | 168.30 | 39.2 |
| 10.8 | -1.48 | -1.57 | -1.59 | 0.01 | 2.82 | 2.79 | 2.69 | 0.04 | 0.902 | 1.535 | 168.08 | 39.6 |
| 10.9 | -1.47 | -1.57 | -1.55 | -0.01 | 2.74 | 2.63 | 2.59 | 0.06 | 0.875 | 1.516 | 167.48 | 39.8 |
| 11.0 | -1.51 | -1.53 | -1.54 | -0.03 | 2.65 | 2.49 | 2.47 | 0.07 | 0.847 | 1.498 | 167.00 | 40.1 |
| 11.1 | -1.52 | -1.49 | -1.50 | -0.07 | 2.51 | 2.39 | 2.35 | 0.04 | 0.819 | 1.474 | 165.89 | 40.2 |
| 11.2 | -1.50 | -1.46 | -1.45 | -0.05 | 2.39 | 2.30 | 2.26 | 0.00 | 0.798 | 1.451 | 164.75 | 40.2 |
| 11.3 | -1.47 | -1.44 | -1.41 | -0.02 | 2.29 | 2.21 | 2.18 | 0.00 | 0.778 | 1.430 | 163.80 | 40.2 |
| 11.4 | -1.47 | -1.43 | -1.38 | -0.02 | 2.22 | 2.12 | 2.11 | 0.02 | 0.759 | 1.415 | 163.51 | 40.4 |
| 11.5 | -1.50 | -1.40 | -1.35 | -0.03 | 2.09 | 2.00 | 2.03 | 0.02 | 0.731 | 1.396 | 162.68 | 40.9 |
| 11.6 | -1.47 | -1.33 | -1.31 | -0.03 | 1.93 | 1.92 | 1.96 | 0.02 | 0.707 | 1.367 | 160.77 | 40.9 |
| 11.7 | -1.38 | -1.30 | -1.28 | -0.03 | 1.82 | 1.87 | 1.90 | 0.02 | 0.695 | 1.342 | 159.19 | 40.6 |
| 11.8 | -1.32 | -1.29 | -1.28 | -0.03 | 1.75 | 1.79 | 1.83 | 0.03 | 0.676 | 1.325 | 158.44 | 40.7 |
| 11.9 | -1.26 | -1.25 | -1.26 | -0.06 | 1.68 | 1.71 | 1.74 | 0.03 | 0.657 | 1.299 | 156.68 | 40.7 |
| 12.0 | -1.21 | -1.21 | -1.21 | -0.06 | 1.63 | 1.65 | 1.65 | 0.00 | 0.645 | 1.274 | 154.99 | 40.4 |
| 12.1 | -1.16 | -1.21 | -1.15 | -0.06 | 1.58 | 1.59 | 1.60 | -0.01 | 0.634 | 1.254 | 153.85 | 40.3 |
| 12.2 | -1.14 | -1.16 | -1.14 | -0.05 | 1.54 | 1.46 | 1.58 | -0.03 | 0.618 | 1.236 | 152.79 | 40.4 |
| 12.3 | -1.12 | -1.07 | -1.14 | -0.03 | 1.48 | 1.41 | 1.50 | -0.03 | 0.603 | 1.214 | 151.32 | 40.3 |
| 12.4 | -1.08 | -1.03 | -1.11 | -0.01 | 1.41 | 1.39 | 1.41 | -0.03 | 0.589 | 1.191 | 149.71 | 40.2 |
| 12.5 | -1.06 | -1.00 | -1.05 | 0.00 | 1.37 | 1.35 | 1.34 | -0.01 | 0.579 | 1.171 | 148.30 | 40.1 |
| 13.0 | -0.80 | -0.80 | -0.82 | -0.01 | 1.08 | 1.15 | 1.09 | -0.02 | 0.530 | 1.043 | 137.46 | 38.2 |
| 13.5 | -0.59 | -0.60 | -0.61 | 0.01 | 1.00 | 0.98 | 1.01 | -0.03 | 0.531 | 0.939 | 128.54 | 34.2 |
| 14.0 | -0.45 | -0.49 | -0.45 | -0.01 | 0.87 | 0.88 | 0.91 | -0.02 | 0.517 | 0.855 | 121.28 | 31.8 |
| 14.5 | -0.31 | -0.36 | -0.33 | -0.01 | 0.84 | 0.80 | 0.85 | -0.01 | 0.529 | 0.783 | 115.12 | 28.3 |
| 15.0 | -0.25 | -0.24 | -0.25 | 0.01 | 0.77 | 0.77 | 0.78 | -0.01 | 0.532 | 0.728 | 110.64 | 26.0 |
| 15.5 | -0.19 | -0.19 | -0.20 | 0.00 | 0.71 | 0.71 | 0.75 | -0.01 | 0.526 | 0.687 | 107.90 | 24.9 |
| 16.0 | -0.10 | -0.09 | -0.13 | 0.01 | 0.67 | 0.65 | 0.68 | 0.00 | 0.532 | 0.626 | 101.58 | 22.3 |
| 16.5 | -0.06 | -0.06 | -0.08 | -0.01 | 0.66 | 0.64 | 0.65 | 0.00 | 0.541 | 0.600 | 100.30 | 20.9 |
| 17.0 | -0.02 | -0.01 | -0.02 | 0.00 | 0.61 | 0.58 | 0.59 | 0.00 | 0.536 | 0.552 | 95.17 | 19.5 |
| 17.5 | 0.06 | 0.06 | 0.02 | 0.00 | 0.58 | 0.58 | 0.55 | 0.00 | 0.556 | 0.514 | 91.17 | 17.2 |
| 18.0 | 0.01 | 0.03 | 0.02 | 0.00 | 0.57 | 0.57 | 0.53 | 0.00 | 0.536 | 0.516 | 94.19 | 18.4 |
| 18.5 | 0.04 | 0.04 | 0.05 | -0.01 | 0.47 | 0.48 | 0.46 | 0.00 | 0.509 | 0.466 | 87.38 | 18.4 |
| 19.0 | 0.08 | 0.08 | 0.10 | 0.01 | 0.42 | 0.44 | 0.43 | -0.01 | 0.513 | 0.419 | 80.74 | 16.8 |
| 19.5 | 0.13 | 0.12 | 0.14 | 0.00 | 0.39 | 0.38 | 0.40 | -0.01 | 0.519 | 0.374 | 73.88 | 15.2 |
| 20.0 | 0.16 | 0.17 | 0.17 | 0.00 | 0.35 | 0.35 | 0.34 | 0.00 | 0.524 | 0.332 | 67.25 | 13.8 |
| 20.5 | 0.21 | 0.21 | 0.21 | 0.00 | 0.33 | 0.33 | 0.33 | 0.00 | 0.547 | 0.300 | 62.29 | 11.9 |
| 21.0 | 0.24 | 0.23 | 0.24 | 0.00 | 0.32 | 0.32 | 0.31 | 0.00 | 0.561 | 0.280 | 59.68 | 10.8 |
| 21.5 | 0.26 | 0.26 | 0.26 | 0.00 | 0.29 | 0.29 | 0.29 | 0.00 | 0.570 | 0.252 | 55.02 | 9.9 |
| 22.0 | 0.28 | 0.29 | 0.29 | 0.00 | 0.26 | 0.27 | 0.26 | 0.00 | 0.580 | 0.226 | 50.50 | 8.9 |
| 22.5 | 0.30 | 0.31 | 0.32 | 0.00 | 0.24 | 0.25 | 0.24 | 0.00 | 0.594 | 0.204 | 46.43 | 8.0 |

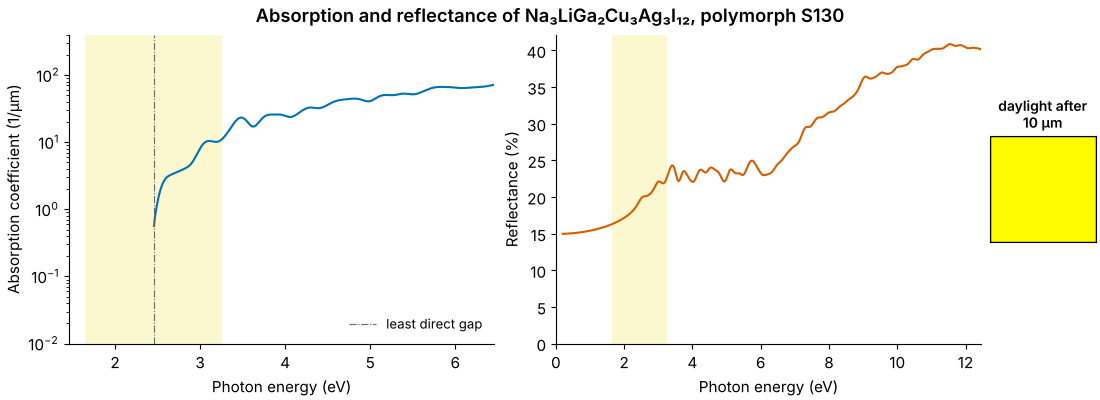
The absorption coefficient of the mean permittivity (left), and the reflectance face on as a mean over polarisations, smoothed by 0.05 eV (middle), moved up by 0.88 eV to HSE06's gap. Yellow marks the visible range. The square is the colour of daylight after 10 µm of the crystal, with no loss to reflection.

Daylight that has passed 10 µm of the crystal has the CIELAB coordinates L* 97, a* -19, b* 129, which is yellow. With no shift it has L* 0, a* 0, b* 0, which is black. Daylight and the eye are the CIE's standards, D65 and the observer of 1931.

These are the most prominent peaks of the mean ε₂ between bands below 12 eV, after smoothing by 0.1 eV. The shares are those of the transitions within 0.25 eV of each, by the shells on which they start and end.

| Energy (eV) | ε₂ | Largest shares |
| --- | --- | --- |
| 7.58 | 6.63 | I p → I d 10%, Cu d → I d 10% and I p → I p 9% |

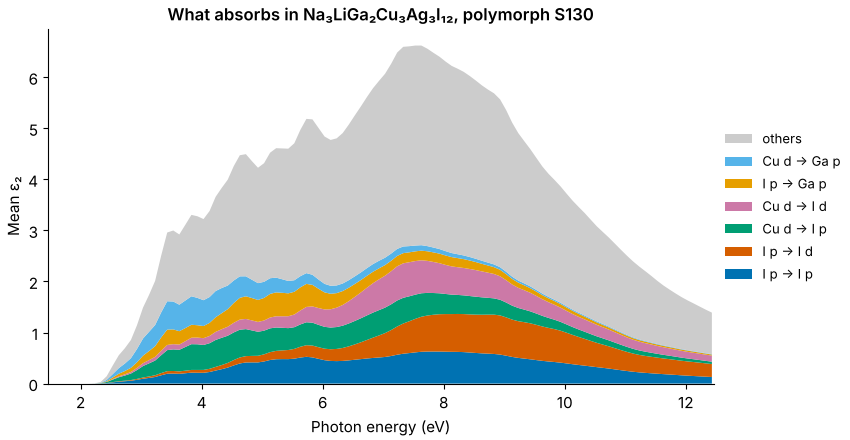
The mean ε₂, moved up by 0.88 eV to HSE06's gap, smoothed by 0.1 eV and split by the shells on which its transitions start and end. The shares are those at the coarser mesh's points, by the states' weights in the atoms' spheres.

#### Energy loss and films

A fast electron loses energy in proportion to −Im(1/ε), which peaks at a plasmon, where ε₁ passes through zero. A peak at which ε₁ stays far from zero comes from transitions between bands, and the main plasmon can lie above the range shown. Local fields, which are left out, move such peaks, and transitions above 30 eV count here only by their static part.

A free-standing film of thickness d passes the share |(1 − r²) e^(iδ) / (1 − r² e^(2iδ))|² of the light, with r = (√ε − 1)/(√ε + 1) and δ = 2π √ε d/λ. The table gives it in %, for the mean permittivity.

| Wavelength (nm) | 50 nm | 200 nm | 1000 nm |
| --- | --- | --- | --- |
| 193 | 2.1 | 0.0 | 0.0 |
| 248 | 9.1 | 0.0 | 0.0 |
| 355 | 20.8 | 0.6 | 0.0 |
| 405 | 34.1 | 8.2 | 0.0 |
| 486 | 41.5 | 45.4 | 6.7 |
| 589 | 51.1 | 55.6 | 61.7 |
| 656 | 55.2 | 51.0 | 61.3 |
| 1064 | 74.3 | 87.3 | 60.5 |
| 1550 | 85.6 | 56.0 | 97.4 |
| 2500 | 93.8 | 59.2 | 79.9 |

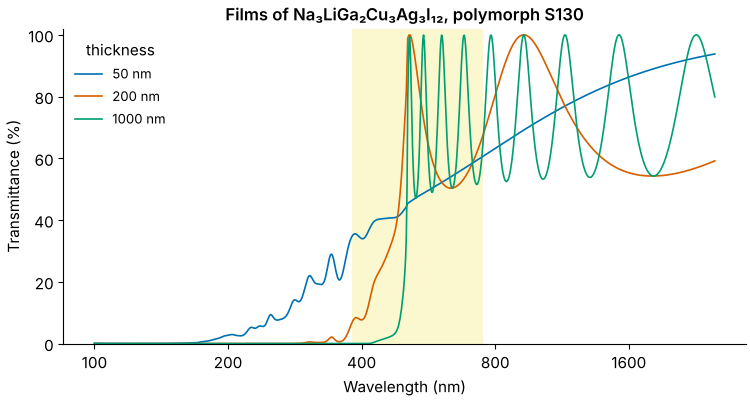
The transmittance of free-standing films of fine grains, with their interference fringes, moved up by 0.88 eV to HSE06's gap. Yellow marks the visible range.

#### Refractive index

Under the gap the principal indices are the roots of the tensor's eigenvalues, and the birefringence is the greatest less the least. The lattice's part, which lowers the index in the infrared, is left out.

| Wavelength (nm) | Least | Middle | Greatest | Mean | Birefringence |
| --- | --- | --- | --- | --- | --- |
| 589 | 2.344 | 2.454 | 2.517 | 2.438 | 0.174 |
| 656 | 2.310 | 2.408 | 2.460 | 2.393 | 0.150 |
| 1064 | 2.241 | 2.319 | 2.353 | 2.304 | 0.112 |
| 1550 | 2.222 | 2.295 | 2.325 | 2.281 | 0.103 |
| 2500 | 2.212 | 2.283 | 2.311 | 2.268 | 0.099 |
| 5000 | 2.207 | 2.277 | 2.305 | 2.263 | 0.097 |

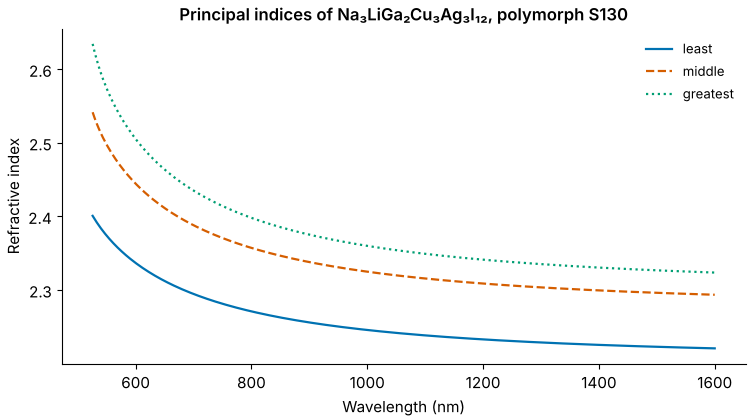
The three principal refractive indices where the crystal doesn't absorb by direct transitions, moved up by 0.88 eV to HSE06's gap. The lattice's part is left out.

Up to 1.84 eV the mean permittivity fits Sellmeier's form n² = 3.1027 + 2.0123 λ²/(λ² − 0.10031), with λ in µm, and misses by 3.6e-04 as a root mean square. From it come the group index, n − λ dn/dλ, and the dispersion of the group velocity, λ³/(2πc²) d²n/dλ². The lattice's part, which turns the dispersion negative in the infrared, is left out.

| Wavelength (nm) | Index | Group index | Dispersion (fs²/mm) |
| --- | --- | --- | --- |
| 1064 | 2.304 | 2.398 | 588 |
| 1550 | 2.281 | 2.321 | 348 |
| 2500 | 2.269 | 2.284 | 199 |

#### Excitons

The gap is indirect, so this is the exciton between the two band edges, and not the one that light makes directly. The band structure's run gave the edges' curvatures along x, y and z, as inverse masses in units of the free electron's: 0.924, 3.412, 0.000 for holes and 0.693, 1.680, 0.000 for electrons. Their means are 1.445 and 0.791, so the reduced mass is μ = 1/(1.445 + 0.791) = 0.447. With the electronic permittivity ε = 5.11, the hydrogen model binds an exciton by 13.606 eV × μ/ε² = 233 meV, at a radius of 0.529 Å × ε/μ = 6.1 Å. That radius is under 8 Å, the least at which the model is trusted here, so the number only says that the exciton is tightly bound.

#### As a solar absorber

A film of thickness d with a mirror behind it absorbs the share 1 − exp(−2αd) of each energy in the standard spectrum AM1.5G (ASTM G173, 1000 W/m²), which gives its short-circuit current J. Its dark current is taken as the emission of a perfect absorber with its gap of 2.3424 eV, without spin–orbit coupling, at 300 K: J₀ = 2πq (kT)³ (x² + 2x + 2) exp(−x)/(h³c²) = 1.02e-33 mA/cm², with q the electron's charge and x the gap over kT. So a weak edge lowers the current, and isn't allowed to raise the open-circuit voltage, V = kT ln(J/J₀ + 1)/q. The efficiency is the greatest power on the diode's curve, J × V × the fill factor, over the sunlight's. All the sunlight above the gap would give 8.3 mA/cm² and 15.6%, which is Shockley and Queisser's limit. Defects, reflection and transport are left out.

| Thickness (nm) | J (mA/cm²) | Share of the light above the gap (%) | V (V) | Fill factor | Efficiency (%) |
| --- | --- | --- | --- | --- | --- |
| 50 | 2.70 | 32 | 1.989 | 0.931 | 5.0 |
| 100 | 3.95 | 48 | 1.999 | 0.932 | 7.4 |
| 200 | 5.19 | 62 | 2.006 | 0.932 | 9.7 |
| 500 | 6.29 | 76 | 2.011 | 0.932 | 11.8 |
| 1000 | 6.61 | 80 | 2.013 | 0.932 | 12.4 |
| 2000 | 6.71 | 81 | 2.013 | 0.932 | 12.6 |
| 5000 | 6.73 | 81 | 2.013 | 0.932 | 12.6 |

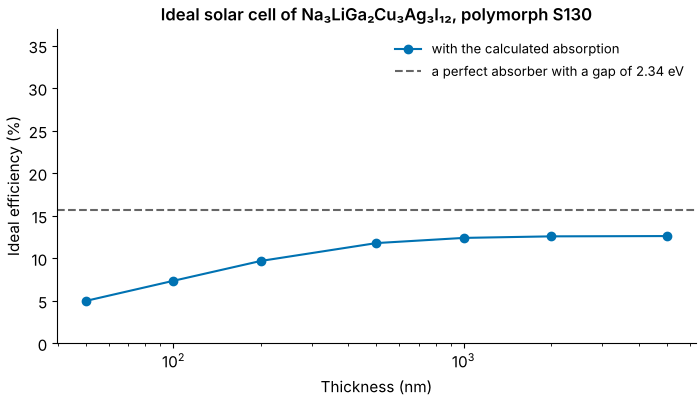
An ideal solar cell's efficiency against the film's thickness, with two passes of the light and a perfect absorber's dark current.

#### Error bars

Each value was found again from the coarser mesh's spectrum, and with the gap raised by its own error bar. Its error bar is the root of the sum of the two changes' squares. That covers the sampling of the Brillouin zone alone. The last column has each value with r²SCAN+rVV10's own gap, and so shows how much it hangs on the functional. Neither covers excitons, local fields or the lattice's motion.

|  | Finer mesh | Coarser mesh | Gap raised by its error bar | ± | With no shift |
| --- | --- | --- | --- | --- | --- |
| Mean electronic permittivity after the shift | 5.115 | 5.110 | 5.106 | 0.010 | 5.843 |
| Least principal permittivity | 4.866 | 4.870 | 4.858 | 0.009 | 5.493 |
| Greatest principal permittivity | 5.302 | 5.285 | 5.292 | 0.020 | 6.116 |
| Mean index at 589 nm | 2.4384 | 2.4343 | 2.4342 | 0.0058 | – |
| Birefringence at 589 nm without local fields | 0.1738 | 0.1630 | 0.1719 | 0.0109 | – |
| Energy at which absorption first reaches 1 per µm (eV) | 2.484 | 2.575 | 2.496 | 0.093 | 1.633 |
| Absorption 0.5 eV above the least direct gap (1/µm) | 6.46 | 5.78 | 6.50 | 0.68 | 4.44 |
| Absorption 1 eV above the least direct gap (1/µm) | 22.82 | 17.66 | 22.83 | 5.17 | 16.71 |
| Ideal solar efficiency of a 500 nm film (%) | 11.79 | 10.27 | 11.57 | 1.54 | 25.59 |
| Ideal solar efficiency of a 2 µm film (%) | 12.58 | 11.36 | 12.37 | 1.24 | 27.92 |
| Solar limit of a perfect absorber with the same gap (%) | 15.62 | 15.62 | 15.36 | 0.26 | 32.59 |
| Reflectance at 589 nm (%) | 17.49 | 17.44 | 17.43 | 0.08 | 22.92 |

The error bar of HSE06's gaps is the 0.0131 eV between its two meshes, and covers the mesh alone.

#### Limits

The least gap is 0.12 eV under the least direct one, and absorption between the two, which needs a phonon, is left out.

The shift rests on HSE06. Another hybrid can give another gap, which the error bars don't cover.

The exciton's radius is too small for the hydrogen model, so its binding is only a rough size.

Local fields differ between the axes, so they can change the birefringence by far more than its error bar here. A self-consistent response to a field includes them, and this spectrum doesn't.

Gaussians at a few k-points give the absorption just above the edge as separate bumps, and what they spill under the least direct gap is cut from ε₂ but kept in ε₁. So the onset and any thin film's efficiency are rough.

```

mean index at 589 nm: 2.451, not 2.438 (0.5% more)
local fields are still left out, and the other values, tables and pictures keep the first bands
wall time: 2026 s on 16 CPU cores (AMD EPYC)
```

Further known sources of error: the limited number of empty bands.

## Carrier masses of Na3LiGa2Cu3Ag3I12 (S130)

The bands are VASP's, in r²SCAN, with a Hubbard U where the polymorph has one.

The values are those of state S130, which stands for the polymorph.

### The bands

The cell, in Å, is the one relaxed in r²SCAN+rVV10, with 24 atoms. Tensors below are in its Cartesian frame, directions in square brackets are the nearest short multiples of its vectors, within 8°, and k-points are fractions of its reciprocal vectors.

```
    0.0000    -4.3833     0.0000
   -6.2812     0.0000     0.0325
    1.5652     0.0000   -26.2871
```

The density was found in r²SCAN without spin–orbit coupling, in VASP, with plane waves to 500 eV on a 6×4×2 mesh. rVV10, which serves the forces, is left out.

VASP printed these iterations, with the energy, its change and the residuals:

```
       N       E                     dE             d eps       ncg     rms          rms(c)
DAV:   1    -0.438346959895E+03   -0.43835E+03   -0.85290E+00 10016   0.206E+01    0.603E+00
DAV:   2    -0.438081251200E+03    0.26571E+00   -0.28874E+00  9304   0.203E+01    0.497E+00
DAV:   3    -0.438081984671E+03   -0.73347E-03   -0.77949E-01 10976   0.690E+00    0.341E+00
DAV:   4    -0.438088992926E+03   -0.70083E-02   -0.12856E-01 11400   0.198E+00    0.288E+00
DAV:   5    -0.438090721661E+03   -0.17287E-02   -0.30806E-02 11248   0.177E+00    0.236E+00
DAV:   6    -0.438092441772E+03   -0.17201E-02   -0.38524E-02 11520   0.159E+00    0.194E+00
DAV:   7    -0.438091605339E+03    0.83643E-03   -0.15985E-02 11624   0.869E-01    0.200E+00
DAV:   8    -0.438092733782E+03   -0.11284E-02   -0.12646E-02 10960   0.965E-01    0.160E+00
DAV:   9    -0.438093365807E+03   -0.63202E-03   -0.33750E-03  9656   0.282E-01    0.252E+00
DAV:  10    -0.438093428815E+03   -0.63008E-04   -0.10451E-03  8880   0.178E-01    0.206E+00
DAV:  11    -0.438092854951E+03    0.57386E-03   -0.52468E-04  9424   0.152E-01    0.119E+00
DAV:  12    -0.438092536631E+03    0.31832E-03   -0.41334E-04  7600   0.209E-01    0.102E+00
DAV:  13    -0.438092247973E+03    0.28866E-03   -0.22339E-04  7144   0.958E-02    0.546E-01
DAV:  14    -0.438092136580E+03    0.11139E-03   -0.91894E-05  5440   0.692E-02    0.361E-01
DAV:  15    -0.438092118470E+03    0.18110E-04   -0.77815E-05  4952   0.622E-02    0.320E-01
DAV:  16    -0.438092050486E+03    0.67984E-04   -0.45699E-05  4224   0.417E-02    0.134E-01
DAV:  17    -0.438092014709E+03    0.35777E-04   -0.24721E-05  3880   0.355E-02    0.664E-02
DAV:  18    -0.438092011946E+03    0.27634E-05   -0.12803E-05  3840   0.218E-02
   1 F= -.43809201E+03 E0= -.43809201E+03  d E =-.280390E-22
```

Transport needs the bands' slopes within a few kT of each edge, which a uniform mesh smooths over where a valley is narrow. So the levels were found on a 10×8×2 mesh, and its spacing was then halved, up to three times, wherever a band bends sharply near an edge. That gave 160 distinct k-points, 60 of them on the uniform mesh. 11 valence and 4 conduction bands come within 1.2 eV of the edges, and BoltzTraP2 fitted each by a Fourier series that reaches 97 Å in real space. The density, the levels and the fit took 4117 s on 16 CPUs (AMD EPYC).

These are the levels in eV that VASP returned at those k-points, beginning with the nearest to either edge. V1 is the highest valence level and C1 the lowest conduction level.

| k | V3 | V2 | V1 | C1 | C2 | C3 |
| --- | --- | --- | --- | --- | --- | --- |
| (0.5, 0, 0) | 2.6199 | 2.6620 | 2.9772 | 5.0331 | 5.5465 | 5.7343 |
| (0.5, 0, 0.5) | 2.6209 | 2.6588 | 2.9766 | 5.0332 | 5.5455 | 5.7354 |
| (0.5, 0, 0.25) | 2.6204 | 2.6604 | 2.9769 | 5.0332 | 5.5460 | 5.7348 |
| (0, 0, 0) | 3.3433 | 3.5060 | 3.5606 | 5.1651 | 5.2825 | 5.4324 |
| (0, 0, 0.5) | 3.3447 | 3.5069 | 3.5606 | 5.1070 | 5.3546 | 5.4324 |
| (0, 0, 0.25) | 3.3440 | 3.5065 | 3.5606 | 5.1303 | 5.3254 | 5.4311 |
| (0.5, 0.062, 0) | 2.6258 | 2.6642 | 2.9773 | 5.0434 | 5.5748 | 5.7263 |
| (0.5, 0.062, −0.25) | 2.6268 | 2.6629 | 2.9767 | 5.0434 | 5.5732 | 5.7283 |
| (0.5, 0.062, 0.25) | 2.6258 | 2.6624 | 2.9771 | 5.0435 | 5.5751 | 5.7258 |
| (0.5, 0.062, 0.5) | 2.6268 | 2.6611 | 2.9766 | 5.0435 | 5.5734 | 5.7279 |
| (0, 0.062, 0) | 3.3601 | 3.4813 | 3.5470 | 5.2021 | 5.3090 | 5.4541 |
| (0, 0.062, 0.25) | 3.3599 | 3.4812 | 3.5470 | 5.1726 | 5.3415 | 5.4581 |
| (0, 0.062, 0.5) | 3.3612 | 3.4820 | 3.5470 | 5.1473 | 5.3776 | 5.4530 |
| (0, 0.062, −0.25) | 3.3615 | 3.4820 | 3.5470 | 5.1660 | 5.3583 | 5.4462 |
| (0.45, 0, 0) | 2.6285 | 2.6424 | 3.0052 | 5.0659 | 5.5776 | 5.7048 |
| (0.45, 0, 0.25) | 2.6296 | 2.6411 | 3.0046 | 5.0660 | 5.5773 | 5.7049 |
| (0.45, 0, 0.5) | 2.6309 | 2.6397 | 3.0040 | 5.0660 | 5.5770 | 5.7050 |
| (0.5, 0.125, 0) | 2.6432 | 2.6708 | 2.9776 | 5.0718 | 5.6593 | 5.7045 |
| (0.5, 0.125, 0.25) | 2.6428 | 2.6689 | 2.9776 | 5.0718 | 5.6591 | 5.7046 |
| (0.5, 0.125, 0.5) | 2.6442 | 2.6680 | 2.9767 | 5.0719 | 5.6549 | 5.7095 |
| (0.5, 0.125, −0.25) | 2.6445 | 2.6699 | 2.9767 | 5.0719 | 5.6551 | 5.7094 |
| (0.45, 0.062, 0) | 2.6227 | 2.6562 | 3.0043 | 5.0732 | 5.6054 | 5.7011 |
| (0.45, 0.062, 0.25) | 2.6235 | 2.6547 | 3.0039 | 5.0732 | 5.6059 | 5.7005 |
| (0.45, 0.062, 0.5) | 2.6232 | 2.6554 | 3.0030 | 5.0733 | 5.6042 | 5.7022 |
| (0.45, 0.062, −0.25) | 2.6225 | 2.6568 | 3.0034 | 5.0733 | 5.6037 | 5.7028 |
| (0.05, 0.062, 0.5) | 3.3546 | 3.4320 | 3.5126 | 5.2184 | 5.3978 | 5.4811 |
| (0.05, 0.062, 0.25) | 3.3537 | 3.4317 | 3.5124 | 5.2423 | 5.3775 | 5.4692 |
| (0.05, 0.062, −0.25) | 3.3547 | 3.4323 | 3.5124 | 5.2364 | 5.3983 | 5.4531 |
| (0.05, 0.062, 0) | 3.3538 | 3.4320 | 3.5122 | 5.2710 | 5.3602 | 5.4488 |
| (0, 0.125, 0) | 3.3813 | 3.4166 | 3.5077 | 5.2985 | 5.3908 | 5.5141 |
| (0, 0.125, 0.5) | 3.3821 | 3.4165 | 3.5077 | 5.2561 | 5.4447 | 5.5114 |
| (0, 0.125, 0.25) | 3.3813 | 3.4160 | 3.5077 | 5.2766 | 5.4141 | 5.5182 |
| (0, 0.125, −0.25) | 3.3821 | 3.4171 | 3.5077 | 5.2703 | 5.4303 | 5.5059 |
| (0.45, 0.125, 0) | 2.6224 | 2.6816 | 3.0016 | 5.0940 | 5.6818 | 5.6957 |
| (0.45, 0.125, 0.25) | 2.6224 | 2.6805 | 3.0014 | 5.0940 | 5.6801 | 5.6976 |
| (0.45, 0.125, 0.5) | 2.6224 | 2.6816 | 3.0002 | 5.0941 | 5.6746 | 5.7035 |
| (0.45, 0.125, −0.25) | 2.6224 | 2.6827 | 3.0005 | 5.0941 | 5.6755 | 5.7023 |
| (0.05, 0, 0.5) | 3.3447 | 3.4769 | 3.4998 | 5.1850 | 5.3796 | 5.4692 |
| (0.05, 0, 0.25) | 3.3444 | 3.4768 | 3.4997 | 5.2080 | 5.3654 | 5.4507 |
| (0.05, 0, 0) | 3.3441 | 3.4767 | 3.4995 | 5.2440 | 5.3323 | 5.4387 |
| (0.05, 0.125, 0.5) | 3.3450 | 3.3807 | 3.4988 | 5.3059 | 5.4329 | 5.5207 |
| (0.05, 0.125, −0.25) | 3.3451 | 3.3811 | 3.4987 | 5.3178 | 5.4404 | 5.4947 |
| (0.05, 0.125, 0) | 3.3451 | 3.3804 | 3.4985 | 5.3377 | 5.4318 | 5.4779 |
| (0.05, 0.125, 0.25) | 3.3450 | 3.3800 | 3.4985 | 5.3219 | 5.4262 | 5.5057 |
| (0.15, 0.312, 0) | 2.9939 | 3.2693 | 3.2968 | 5.1028 | 5.8340 | 6.0772 |
| (0.15, 0.312, 0.25) | 2.9935 | 3.2691 | 3.2968 | 5.1029 | 5.8328 | 6.0770 |
| (0.15, 0.312, −0.25) | 2.9937 | 3.2692 | 3.2971 | 5.1035 | 5.8335 | 6.0794 |
| (0.15, 0.312, 0.5) | 2.9932 | 3.2691 | 3.2971 | 5.1036 | 5.8323 | 6.0793 |
| (0.5, 0.188, 0.25) | 2.6709 | 2.6806 | 2.9786 | 5.1123 | 5.6685 | 5.8036 |
| (0.5, 0.188, 0) | 2.6716 | 2.6823 | 2.9784 | 5.1124 | 5.6690 | 5.8029 |
| (0.5, 0.188, 0.5) | 2.6724 | 2.6803 | 2.9774 | 5.1125 | 5.6689 | 5.8040 |
| (0.5, 0.188, −0.25) | 2.6730 | 2.6820 | 2.9771 | 5.1125 | 5.6695 | 5.8033 |
| (0.45, 0.188, 0) | 2.6348 | 2.7143 | 2.9979 | 5.1260 | 5.6638 | 5.8278 |
| (0.45, 0.188, 0.25) | 2.6345 | 2.7135 | 2.9978 | 5.1260 | 5.6634 | 5.8288 |
| (0.45, 0.188, 0.5) | 2.6349 | 2.7147 | 2.9964 | 5.1261 | 5.6641 | 5.8289 |
| (0.45, 0.188, −0.25) | 2.6352 | 2.7155 | 2.9964 | 5.1261 | 5.6645 | 5.8279 |
| (0.15, 0.375, 0) | 2.9769 | 3.2229 | 3.2321 | 5.1290 | 5.7674 | 6.1769 |
| (0.15, 0.375, 0.25) | 2.9765 | 3.2229 | 3.2322 | 5.1292 | 5.7671 | 6.1777 |
| (0.15, 0.375, −0.25) | 2.9764 | 3.2229 | 3.2325 | 5.1295 | 5.7676 | 6.1775 |
| (0.15, 0.375, 0.5) | 2.9760 | 3.2229 | 3.2326 | 5.1297 | 5.7674 | 6.1783 |
| (0.2, 0.25, 0) | 2.9447 | 3.2448 | 3.2689 | 5.1365 | 5.8274 | 6.1310 |
| (0.1, 0.375, 0) | 3.0495 | 3.2413 | 3.2511 | 5.1373 | 5.6194 | 6.0512 |
| (0.1, 0.375, 0.25) | 3.0492 | 3.2413 | 3.2513 | 5.1374 | 5.6193 | 6.0522 |
| (0.1, 0.375, −0.25) | 3.0494 | 3.2413 | 3.2514 | 5.1375 | 5.6196 | 6.0497 |
| (0.1, 0.375, 0.5) | 3.0491 | 3.2413 | 3.2515 | 5.1376 | 5.6195 | 6.0507 |
| (0.2, 0.25, 0.5) | 2.9454 | 3.2439 | 3.2684 | 5.1378 | 5.8244 | 6.1312 |
| (0.05, 0.188, −0.25) | 3.2613 | 3.3796 | 3.4541 | 5.3640 | 5.4827 | 5.6117 |
| (0.05, 0.188, 0.5) | 3.2610 | 3.3795 | 3.4540 | 5.3617 | 5.4777 | 5.6217 |
| (0.05, 0.188, 0) | 3.2613 | 3.3793 | 3.4539 | 5.3646 | 5.4927 | 5.5962 |
| (0.05, 0.188, 0.25) | 3.2610 | 3.3792 | 3.4539 | 5.3624 | 5.4862 | 5.6074 |
| (0.1, 0.312, 0) | 3.0712 | 3.2990 | 3.3208 | 5.1415 | 5.7140 | 5.9399 |
| (0.1, 0.312, 0.25) | 3.0709 | 3.2990 | 3.3208 | 5.1415 | 5.7131 | 5.9413 |
| (0.1, 0.312, −0.25) | 3.0710 | 3.2990 | 3.3211 | 5.1418 | 5.7134 | 5.9402 |
| (0.1, 0.312, 0.5) | 3.0708 | 3.2990 | 3.3211 | 5.1419 | 5.7125 | 5.9417 |
| (0.1, 0.125, 0.5) | 3.2040 | 3.3529 | 3.4487 | 5.2726 | 5.4719 | 5.6829 |
| (0.1, 0.125, 0) | 3.2048 | 3.3529 | 3.4485 | 5.2719 | 5.4983 | 5.6472 |
| (0, 0.188, 0) | 3.3246 | 3.3863 | 3.4472 | 5.4153 | 5.5009 | 5.5273 |
| (0, 0.188, 0.25) | 3.3242 | 3.3861 | 3.4472 | 5.4057 | 5.5009 | 5.5393 |
| (0, 0.188, 0.5) | 3.3245 | 3.3865 | 3.4472 | 5.3957 | 5.5009 | 5.5569 |
| (0, 0.188, −0.25) | 3.3248 | 3.3866 | 3.4472 | 5.4035 | 5.5009 | 5.5454 |
| (0.5, 0.25, 0) | 2.6992 | 2.7100 | 2.9805 | 5.1588 | 5.6254 | 6.0004 |
| (0.5, 0.25, 0.5) | 2.6987 | 2.7105 | 2.9793 | 5.1591 | 5.6264 | 6.0007 |
| (0.4, 0.125, 0) | 2.6045 | 2.7169 | 3.0568 | 5.1593 | 5.6464 | 5.7728 |
| (0.4, 0.125, 0.5) | 2.6080 | 2.7182 | 3.0547 | 5.1593 | 5.6468 | 5.7733 |
| (0.4, 0, 0) | 2.6127 | 2.6640 | 3.0677 | 5.1608 | 5.6401 | 5.6754 |
| (0.4, 0, 0.5) | 2.6148 | 2.6657 | 3.0657 | 5.1609 | 5.6438 | 5.6713 |
| (0.1, 0.438, 0) | 3.0550 | 3.1793 | 3.1899 | 5.1680 | 5.4944 | 6.1518 |
| (0.1, 0.438, 0.25) | 3.0547 | 3.1793 | 3.1901 | 5.1681 | 5.4944 | 6.1513 |
| (0.1, 0.438, −0.25) | 3.0548 | 3.1793 | 3.1900 | 5.1681 | 5.4945 | 6.1495 |
| (0.1, 0.438, 0.5) | 3.0544 | 3.1793 | 3.1902 | 5.1682 | 5.4945 | 6.1490 |
| (0.1, 0.25, 0) | 3.1031 | 3.3371 | 3.3862 | 5.1760 | 5.6925 | 5.8696 |
| (0.1, 0.25, 0.5) | 3.1025 | 3.3370 | 3.3864 | 5.1766 | 5.6857 | 5.8770 |
| (0.2, 0.375, 0) | 2.9140 | 3.1833 | 3.1936 | 5.1774 | 5.8146 | 6.2975 |
| (0.2, 0.375, 0.5) | 2.9129 | 3.1835 | 3.1936 | 5.1786 | 5.8147 | 6.3011 |
| (0.1, 0, 0.5) | 3.3057 | 3.3602 | 3.4140 | 5.3150 | 5.3744 | 5.6079 |
| (0.1, 0, 0) | 3.3070 | 3.3598 | 3.4136 | 5.3153 | 5.4178 | 5.5467 |
| (0.15, 0.438, 0) | 2.9898 | 3.1633 | 3.1722 | 5.1836 | 5.6622 | 6.2829 |
| (0.15, 0.438, 0.25) | 2.9894 | 3.1636 | 3.1722 | 5.1838 | 5.6622 | 6.2841 |
| (0.15, 0.438, −0.25) | 2.9893 | 3.1635 | 3.1724 | 5.1839 | 5.6624 | 6.2829 |
| (0.15, 0.438, 0.5) | 2.9889 | 3.1637 | 3.1724 | 5.1841 | 5.6623 | 6.2841 |
| (0.4, 0.25, 0) | 2.6649 | 2.8173 | 3.0321 | 5.1951 | 5.6188 | 6.0708 |
| (0.4, 0.25, 0.5) | 2.6689 | 2.8183 | 3.0293 | 5.1955 | 5.6204 | 6.0767 |
| (0.05, 0.438, 0) | 3.0940 | 3.1697 | 3.1878 | 5.1969 | 5.3380 | 6.0449 |
| (0.05, 0.438, 0.25) | 3.0938 | 3.1697 | 3.1880 | 5.1969 | 5.3380 | 6.0421 |
| (0.05, 0.438, −0.25) | 3.0941 | 3.1697 | 3.1878 | 5.1969 | 5.3381 | 6.0397 |
| (0.05, 0.438, 0.5) | 3.0938 | 3.1697 | 3.1880 | 5.1970 | 5.3381 | 6.0372 |
| (0.1, 0.5, 0) | 3.0684 | 3.1488 | 3.1580 | 5.1983 | 5.4271 | 6.1991 |
| (0.1, 0.5, 0.5) | 3.0678 | 3.1487 | 3.1583 | 5.1985 | 5.4272 | 6.1936 |
| (0.2, 0.125, 0) | 2.9268 | 3.2248 | 3.2824 | 5.2029 | 5.7943 | 6.0534 |
| (0.2, 0.125, 0.5) | 2.9272 | 3.2247 | 3.2807 | 5.2042 | 5.7858 | 6.0571 |
| (0.05, 0.375, 0) | 3.1141 | 3.2340 | 3.2457 | 5.2070 | 5.4549 | 5.9544 |
| (0.05, 0.375, 0.25) | 3.1140 | 3.2340 | 3.2459 | 5.2070 | 5.4547 | 5.9559 |
| (0.05, 0.375, −0.25) | 3.1142 | 3.2341 | 3.2458 | 5.2070 | 5.4550 | 5.9503 |
| (0.05, 0.375, 0.5) | 3.1142 | 3.2340 | 3.2460 | 5.2071 | 5.4548 | 5.9517 |
| (0, 0.5, 0) | 3.0797 | 3.1254 | 3.1469 | 5.2114 | 5.2291 | 6.0188 |
| (0, 0.5, 0.25) | 3.0797 | 3.1253 | 3.1469 | 5.2114 | 5.2291 | 6.0130 |
| (0, 0.5, 0.5) | 3.0796 | 3.1253 | 3.1470 | 5.2115 | 5.2291 | 6.0080 |
| (0.05, 0.5, 0) | 3.0942 | 3.1384 | 3.1631 | 5.2132 | 5.2724 | 6.0761 |
| (0.05, 0.5, 0.25) | 3.0939 | 3.1384 | 3.1632 | 5.2132 | 5.2724 | 6.0704 |
| (0.05, 0.5, 0.5) | 3.0937 | 3.1383 | 3.1632 | 5.2132 | 5.2725 | 6.0653 |
| (0, 0.25, 0) | 3.2397 | 3.3564 | 3.3724 | 5.4165 | 5.4941 | 5.6698 |
| (0, 0.25, 0.5) | 3.2398 | 3.3565 | 3.3724 | 5.4165 | 5.4895 | 5.6827 |
| (0, 0.438, 0) | 3.0916 | 3.1637 | 3.1657 | 5.2420 | 5.2529 | 5.9968 |
| (0, 0.438, 0.25) | 3.0919 | 3.1637 | 3.1657 | 5.2420 | 5.2529 | 5.9933 |
| (0, 0.438, 0.5) | 3.0916 | 3.1639 | 3.1657 | 5.2420 | 5.2530 | 5.9876 |
| (0, 0.438, −0.25) | 3.0913 | 3.1639 | 3.1657 | 5.2420 | 5.2530 | 5.9906 |
| (0.2, 0, 0) | 2.9507 | 3.1608 | 3.2990 | 5.2448 | 5.8031 | 5.9966 |
| (0.2, 0, 0.5) | 2.9500 | 3.1607 | 3.2976 | 5.2463 | 5.7955 | 6.0013 |
| (0.05, 0.312, 0) | 3.1484 | 3.3055 | 3.3122 | 5.2497 | 5.5587 | 5.8344 |
| (0.05, 0.312, 0.25) | 3.1484 | 3.3055 | 3.3122 | 5.2497 | 5.5581 | 5.8387 |
| (0.05, 0.312, 0.5) | 3.1484 | 3.3055 | 3.3125 | 5.2497 | 5.5577 | 5.8369 |
| (0.05, 0.312, −0.25) | 3.1485 | 3.3055 | 3.3124 | 5.2497 | 5.5584 | 5.8328 |
| (0.3, 0.25, 0) | 2.7855 | 3.0314 | 3.1393 | 5.2498 | 5.6342 | 6.2228 |
| (0.3, 0.25, 0.5) | 2.7882 | 3.0313 | 3.1365 | 5.2507 | 5.6357 | 6.2418 |
| (0.5, 0.375, 0) | 2.7552 | 2.7954 | 2.9962 | 5.2589 | 5.5215 | 6.2553 |
| (0.5, 0.375, 0.5) | 2.7581 | 2.7944 | 2.9938 | 5.2603 | 5.5245 | 6.2605 |
| (0.2, 0.5, 0) | 2.9785 | 3.0750 | 3.1265 | 5.2645 | 5.7300 | 6.4609 |
| (0.2, 0.5, 0.5) | 2.9785 | 3.0759 | 3.1265 | 5.2656 | 5.7300 | 6.4665 |
| (0, 0.375, 0) | 3.1253 | 3.2184 | 3.2328 | 5.2799 | 5.3557 | 5.9147 |
| (0, 0.375, 0.5) | 3.1257 | 3.2184 | 3.2330 | 5.2799 | 5.3556 | 5.9109 |
| (0, 0.375, 0.25) | 3.1256 | 3.2184 | 3.2329 | 5.2799 | 5.3555 | 5.9167 |
| (0, 0.375, −0.25) | 3.1254 | 3.2184 | 3.2329 | 5.2799 | 5.3558 | 5.9091 |
| (0, 0.312, 0.25) | 3.1738 | 3.2922 | 3.3014 | 5.3398 | 5.4621 | 5.7990 |
| (0, 0.312, 0.5) | 3.1741 | 3.2922 | 3.3014 | 5.3398 | 5.4617 | 5.7961 |
| (0, 0.312, −0.25) | 3.1740 | 3.2922 | 3.3014 | 5.3398 | 5.4623 | 5.7901 |
| (0, 0.312, 0) | 3.1737 | 3.2922 | 3.3013 | 5.3398 | 5.4627 | 5.7925 |
| (0.3, 0.125, 0) | 2.7184 | 2.9260 | 3.1819 | 5.3061 | 5.6274 | 6.0240 |
| (0.3, 0.125, 0.5) | 2.7224 | 2.9261 | 3.1795 | 5.3066 | 5.6284 | 6.0239 |
| (0.4, 0.375, 0) | 2.7608 | 2.8982 | 3.0195 | 5.3120 | 5.5215 | 6.2843 |
| (0.3, 0.375, 0) | 2.8165 | 3.0502 | 3.0971 | 5.3128 | 5.6418 | 6.3617 |
| (0.4, 0.375, 0.5) | 2.7628 | 2.8986 | 3.0164 | 5.3138 | 5.5239 | 6.2902 |
| (0.3, 0.375, 0.5) | 2.8175 | 3.0503 | 3.0954 | 5.3153 | 5.6424 | 6.3679 |
| (0.5, 0.5, 0) | 2.8329 | 2.8394 | 3.0154 | 5.3221 | 5.4664 | 6.2484 |
| (0.5, 0.5, 0.5) | 2.8309 | 2.8394 | 3.0116 | 5.3247 | 5.4714 | 6.2555 |
| (0.3, 0.5, 0) | 2.9257 | 2.9728 | 3.0632 | 5.3409 | 5.7006 | 6.4348 |
| (0.3, 0.5, 0.5) | 2.9257 | 2.9744 | 3.0632 | 5.3436 | 5.7012 | 6.4398 |
| (0.4, 0.5, 0) | 2.8518 | 2.9061 | 3.0187 | 5.3474 | 5.5277 | 6.3065 |
| (0.4, 0.5, 0.5) | 2.8510 | 2.9059 | 3.0175 | 5.3511 | 5.5301 | 6.3119 |
| (0.3, 0, 0) | 2.7107 | 2.8499 | 3.2022 | 5.3569 | 5.6623 | 5.9511 |
| (0.3, 0, 0.5) | 2.7157 | 2.8500 | 3.1998 | 5.3580 | 5.6626 | 5.9508 |

BoltzTraP2 returned 3.5606 eV for the valence band's top and 5.0333 eV for the conduction band's bottom. Their difference is a gap of 1.473 eV, against 1.461 eV in the run that relaxed the cell, which had rVV10 and other settings. A semilocal gap is too narrow, and a hybrid functional widens it by mixing in exact exchange. In separate runs in our DFT code, the dielectric-dependent hybrid of r²SCAN made this state's gap 1.239 eV wider than r²SCAN did, so for transport the two sides were moved that much further apart. That matters only for carriers that heat excites across it, and leaves the masses as they are.

A series can swing between its points, so 36 further k-points beside the edges were calculated and kept out of the fit:

| k | V1 calculated | V1 fitted | C1 calculated | C1 fitted |
| --- | --- | --- | --- | --- |
| (0.003, −0.009, −0.022) | 3.5601 | 3.5600 | 5.1659 | 5.1660 |
| (−0.016, −0.007, 0.056) | 3.5537 | 3.5527 | 5.1708 | 5.1728 |
| (−0.01, 0.024, −0.141) | 3.5562 | 3.5558 | 5.1572 | 5.1593 |
| (−0.041, 0.044, 0.114) | 3.5226 | 3.5219 | 5.2268 | 5.2302 |
| (0.003, −0.009, 0.479) | 3.5601 | 3.5600 | 5.1083 | 5.1082 |
| (−0.016, −0.007, −0.444) | 3.5537 | 3.5528 | 5.1171 | 5.1168 |
| (−0.01, 0.024, 0.359) | 3.5562 | 3.5558 | 5.1249 | 5.1247 |
| (−0.041, 0.044, −0.387) | 3.5227 | 3.5221 | 5.1820 | 5.1826 |
| (0.003, 0.116, −0.022) | 3.5147 | 3.5148 | 5.2816 | 5.2808 |
| (−0.016, 0.119, 0.056) | 3.5122 | 3.5123 | 5.2916 | 5.2936 |
| (−0.01, 0.149, −0.141) | 3.4870 | 3.4868 | 5.3344 | 5.3407 |
| (−0.041, 0.169, 0.114) | 3.4703 | 3.4701 | 5.3792 | 5.3727 |
| (0.003, 0.116, 0.479) | 3.5147 | 3.5148 | 5.2383 | 5.2372 |
| (−0.016, 0.119, −0.444) | 3.5123 | 3.5123 | 5.2483 | 5.2505 |
| (−0.01, 0.149, 0.359) | 3.4870 | 3.4868 | 5.3172 | 5.3232 |
| (−0.041, 0.169, −0.387) | 3.4706 | 3.4703 | 5.3680 | 5.3620 |
| (0.103, 0.116, −0.022) | 3.4436 | 3.4438 | 5.2713 | 5.2711 |
| (0.084, 0.119, 0.056) | 3.4701 | 3.4698 | 5.3106 | 5.3035 |
| (0.09, 0.149, −0.141) | 3.4575 | 3.4575 | 5.2804 | 5.2835 |
| (0.059, 0.169, 0.114) | 3.4678 | 3.4681 | 5.3481 | 5.3475 |
| (−0.497, −0.009, −0.022) | 2.9773 | 2.9773 | 5.0334 | 5.0334 |
| (0.484, −0.007, 0.056) | 2.9802 | 2.9802 | 5.0365 | 5.0365 |
| (0.49, 0.024, −0.141) | 2.9782 | 2.9782 | 5.0359 | 5.0359 |
| (0.459, 0.044, 0.114) | 2.9962 | 2.9962 | 5.0593 | 5.0593 |
| (−0.497, −0.009, 0.479) | 2.9767 | 2.9767 | 5.0335 | 5.0335 |
| (0.484, −0.007, −0.444) | 2.9795 | 2.9796 | 5.0366 | 5.0366 |
| (0.49, 0.024, 0.359) | 2.9779 | 2.9779 | 5.0359 | 5.0360 |
| (0.459, 0.044, −0.387) | 2.9952 | 2.9952 | 5.0594 | 5.0595 |
| (−0.497, 0.116, −0.022) | 2.9775 | 2.9776 | 5.0670 | 5.0669 |
| (0.484, 0.119, 0.056) | 2.9802 | 2.9803 | 5.0705 | 5.0705 |
| (0.49, 0.149, −0.141) | 2.9781 | 2.9781 | 5.0870 | 5.0871 |
| (0.459, 0.169, 0.114) | 2.9927 | 2.9928 | 5.1102 | 5.1105 |
| (−0.497, 0.116, 0.479) | 2.9768 | 2.9768 | 5.0671 | 5.0670 |
| (0.484, 0.119, −0.444) | 2.9791 | 2.9791 | 5.0706 | 5.0706 |
| (0.49, 0.149, 0.359) | 2.9784 | 2.9784 | 5.0870 | 5.0870 |
| (0.459, 0.169, −0.387) | 2.9908 | 2.9909 | 5.1104 | 5.1107 |

Over all the bands, weighted by how near each level is to its edge, the root mean square miss is 1.3 meV. The series doesn't overshoot the calculated edges.

### Valleys and band edges

A valley is a minimum of a band's distance from the gap. Minima with a barrier of under 15 meV between them count as one valley, which is placed at a point of symmetry if it holds one, and its depth is that of its lowest point. These lie within 0.3 eV of their edge. Copies are those that symmetry makes, less any that are joined in that way, and more copies or bands hold more carriers at the same energy.

| Carriers | k | Depth (eV) | Copies | Bands |
| --- | --- | --- | --- | --- |
| holes | (0, 0, 0.5) | 0.000 | 1 | 1 |
| holes | (0, 0, 0.5) | 0.054 | 1 | 1 |
| holes | (0, 0.117, −0.375) | 0.177 | 2 | 1 |
| holes | (0, 0, 0.5) | 0.255 | 1 | 1 |
| electrons | (0.5, 0, 0) | 0.000 | 1 | 1 |
| electrons | (−0.155, 0.283, 0.042) | 0.068 | 4 | 1 |
| electrons | (0, 0, 0.5) | 0.074 | 1 | 1 |
| electrons | (0, 0.5, 0) | 0.196 | 1 | 1 |
| electrons | (0, 0, 0) | 0.249 | 1 | 1 |

The highest valence band is 0.58 eV wide among the calculated points, and the lowest conduction band 0.38 eV.

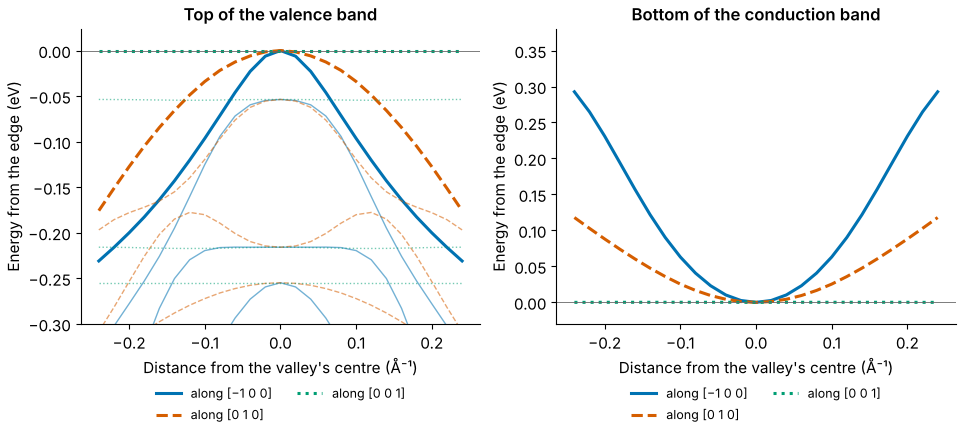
The interpolated bands of Na3LiGa2Cu3Ag3I12 (S130) near each edge, in r²SCAN, along the three principal axes of that side's conductivity. Thick lines are the band at the edge, and thin ones any of the next three that come into view. The two panels have their own scales.

The band at the holes' edge, in eV from that edge, through k = (0, 0, 0.5):

| Distance (Å⁻¹) | Along [−1 0 0] | Along [0 1 0] | Along [0 0 1] |
| --- | --- | --- | --- |
| −0.24 | −0.2310 | −0.1758 | 0.0000 |
| −0.22 | −0.2161 | −0.1513 | 0.0000 |
| −0.20 | −0.2001 | −0.1275 | 0.0000 |
| −0.18 | −0.1828 | −0.1051 | 0.0000 |
| −0.16 | −0.1638 | −0.0845 | 0.0000 |
| −0.14 | −0.1430 | −0.0658 | 0.0000 |
| −0.12 | −0.1204 | −0.0488 | 0.0000 |
| −0.10 | −0.0965 | −0.0340 | 0.0000 |
| −0.08 | −0.0714 | −0.0218 | 0.0000 |
| −0.06 | −0.0461 | −0.0126 | 0.0000 |
| −0.04 | −0.0229 | −0.0059 | 0.0000 |
| −0.02 | −0.0062 | −0.0015 | 0.0000 |
| 0.00 | 0.0000 | 0.0000 | 0.0000 |
| 0.02 | −0.0062 | −0.0015 | 0.0000 |
| 0.04 | −0.0229 | −0.0059 | 0.0000 |
| 0.06 | −0.0461 | −0.0126 | 0.0000 |
| 0.08 | −0.0714 | −0.0218 | 0.0000 |
| 0.10 | −0.0965 | −0.0340 | 0.0000 |
| 0.12 | −0.1204 | −0.0488 | 0.0000 |
| 0.14 | −0.1430 | −0.0658 | 0.0000 |
| 0.16 | −0.1638 | −0.0845 | 0.0000 |
| 0.18 | −0.1828 | −0.1051 | 0.0000 |
| 0.20 | −0.2001 | −0.1275 | 0.0000 |
| 0.22 | −0.2161 | −0.1513 | 0.0000 |
| 0.24 | −0.2310 | −0.1758 | 0.0000 |

Its rise is its mean move away from the gap at ±0.04 Å⁻¹, and a parabola has m/mₑ = 3.81 eV Å² × k² over that rise. These masses are the fitted series' at this one point, and the next section's average over all the warm carriers.

| Along | Rise (meV) | Mass (mₑ) |
| --- | --- | --- |
| [−1 0 0] | 22.90 | 0.27 |
| [0 1 0] | 5.90 | 1.0 |
| [0 0 1] | 0.00 | flat |

The band at the electrons' edge, in eV from that edge, through k = (0.5, 0, 0):

| Distance (Å⁻¹) | Along [−1 0 0] | Along [0 1 0] | Along [0 0 1] |
| --- | --- | --- | --- |
| −0.24 | 0.2927 | 0.1178 | −0.0002 |
| −0.22 | 0.2647 | 0.1027 | −0.0002 |
| −0.20 | 0.2310 | 0.0880 | −0.0001 |
| −0.18 | 0.1942 | 0.0738 | −0.0001 |
| −0.16 | 0.1571 | 0.0602 | −0.0001 |
| −0.14 | 0.1218 | 0.0474 | −0.0001 |
| −0.12 | 0.0901 | 0.0357 | −0.0001 |
| −0.10 | 0.0629 | 0.0252 | −0.0001 |
| −0.08 | 0.0405 | 0.0164 | −0.0001 |
| −0.06 | 0.0229 | 0.0093 | −0.0001 |
| −0.04 | 0.0101 | 0.0041 | −0.0001 |
| −0.02 | 0.0024 | 0.0009 | −0.0002 |
| 0.00 | −0.0002 | −0.0002 | −0.0002 |
| 0.02 | 0.0024 | 0.0009 | −0.0002 |
| 0.04 | 0.0101 | 0.0041 | −0.0001 |
| 0.06 | 0.0229 | 0.0093 | −0.0001 |
| 0.08 | 0.0405 | 0.0164 | −0.0001 |
| 0.10 | 0.0629 | 0.0252 | −0.0001 |
| 0.12 | 0.0901 | 0.0357 | −0.0001 |
| 0.14 | 0.1218 | 0.0474 | −0.0001 |
| 0.16 | 0.1571 | 0.0602 | −0.0001 |
| 0.18 | 0.1942 | 0.0738 | −0.0001 |
| 0.20 | 0.2310 | 0.0880 | −0.0001 |
| 0.22 | 0.2647 | 0.1027 | −0.0002 |
| 0.24 | 0.2927 | 0.1178 | −0.0002 |

Its rises and masses are found in the same way.

| Along | Rise (meV) | Mass (mₑ) |
| --- | --- | --- |
| [−1 0 0] | 10.30 | 0.59 |
| [0 1 0] | 4.30 | 1.4 |
| [0 0 1] | 0.10 | flat |

### Effective masses

The mass that counts for conduction averages over every valley and band that the carriers occupy. With one time τ between collisions, σ = ne²τ/m, so the calculated σ/τ and n give the tensor 1/m without any knowledge of τ.

For holes at 300 K, BoltzTraP2 returned these densities and conductivities, with σ/τ in 10¹⁶ S/(m s):

| Fermi level into the band (eV) | Holes per cm³ | xx | xy | xz | yy | yz | zz |
| --- | --- | --- | --- | --- | --- | --- | --- |
| −0.210 | 1.05×10¹⁶ | 0.0252 | 0.0000 | −0.0001 | 0.0539 | 0.0000 | 0.0000 |
| −0.190 | 2.27×10¹⁶ | 0.0547 | 0.0000 | −0.0003 | 0.1168 | 0.0000 | 0.0000 |
| −0.170 | 4.91×10¹⁶ | 0.1186 | 0.0000 | −0.0006 | 0.2531 | 0.0000 | 0.0000 |
| −0.150 | 1.06×10¹⁷ | 0.2568 | 0.0000 | −0.0013 | 0.5481 | 0.0000 | 0.0000 |
| −0.130 | 2.30×10¹⁷ | 0.5560 | 0.0000 | −0.0029 | 1.1860 | 0.0000 | 0.0000 |
| −0.110 | 4.98×10¹⁷ | 1.2020 | 0.0000 | −0.0062 | 2.5605 | 0.0000 | 0.0001 |
| −0.090 | 1.07×10¹⁸ | 2.5902 | 0.0000 | −0.0134 | 5.5030 | 0.0000 | 0.0002 |
| −0.070 | 2.29×10¹⁸ | 5.5452 | 0.0000 | −0.0288 | 11.7147 | 0.0000 | 0.0005 |
| −0.050 | 4.84×10¹⁸ | 11.7140 | 0.0000 | −0.0608 | 24.4598 | 0.0000 | 0.0010 |
| −0.030 | 9.93×10¹⁸ | 24.1240 | 0.0000 | −0.1252 | 49.2378 | 0.0000 | 0.0021 |
| −0.010 | 1.95×10¹⁹ | 47.5797 | 0.0000 | −0.2469 | 93.2470 | 0.0000 | 0.0042 |
| +0.010 | 3.57×10¹⁹ | 88.1535 | 0.0000 | −0.4576 | 162.2930 | 0.0000 | 0.0080 |
| +0.030 | 6.06×10¹⁹ | 151.4090 | 0.0000 | −0.7859 | 257.4680 | 0.0000 | 0.0145 |
| +0.050 | 9.54×10¹⁹ | 239.8220 | 0.0000 | −1.2445 | 376.0480 | 0.0000 | 0.0239 |

Between those rows, the 1.0×10¹⁷ holes per cm³ of a net doping of 10¹⁷ have this σ/τ, in the same unit:

```
    0.2413     0.0000    -0.0013
    0.0000     0.5149     0.0000
   -0.0013     0.0000     0.0000
```

Dividing by ne²/mₑ = 0.2818, also in that unit, gives 1/m in 1/mₑ:

```
    0.856     0.000    -0.004
    0.000     1.827     0.000
   -0.004     0.000     0.000
```

Its principal masses are 0.55 along [−1 0 0], 1.2 along [0 −1 0] and over 30 along [0 0 −1]. The conductivity mass of grains side by side is their harmonic mean, 1.12 mₑ. The Fermi level lies 0.152 eV from the edge, inside the gap, where one parabolic band of free electrons would hold 7.11×10¹⁶ per cm³. The density-of-states mass is therefore (1.00×10¹⁷/7.11×10¹⁶)^(2/3) = 1.25 mₑ.

With four different tenths of the k-points left out of the fit, though never the two at the edges, the conductivity mass is 1.122, 1.132, 1.122 and 1.122. Its largest change, 0.015 mₑ, is taken as the error from the sampling.

For electrons at 300 K, BoltzTraP2 returned these densities and conductivities, with σ/τ in 10¹⁶ S/(m s):

| Fermi level into the band (eV) | Electrons per cm³ | xx | xy | xz | yy | yz | zz |
| --- | --- | --- | --- | --- | --- | --- | --- |
| −0.212 | 1.44×10¹⁶ | 0.0252 | 0.0000 | −0.0002 | 0.0613 | 0.0000 | 0.0003 |
| −0.192 | 3.13×10¹⁶ | 0.0546 | 0.0000 | −0.0004 | 0.1329 | 0.0000 | 0.0007 |
| −0.172 | 6.78×10¹⁶ | 0.1182 | 0.0000 | −0.0008 | 0.2879 | 0.0000 | 0.0015 |
| −0.152 | 1.47×10¹⁷ | 0.2561 | 0.0000 | −0.0018 | 0.6238 | 0.0000 | 0.0033 |
| −0.132 | 3.18×10¹⁷ | 0.5545 | 0.0000 | −0.0038 | 1.3503 | 0.0000 | 0.0071 |
| −0.112 | 6.87×10¹⁷ | 1.1986 | 0.0000 | −0.0083 | 2.9184 | 0.0000 | 0.0155 |
| −0.092 | 1.48×10¹⁸ | 2.5829 | 0.0000 | −0.0179 | 6.2866 | 0.0000 | 0.0335 |
| −0.072 | 3.17×10¹⁸ | 5.5288 | 0.0000 | −0.0384 | 13.4476 | 0.0000 | 0.0726 |
| −0.052 | 6.69×10¹⁸ | 11.6770 | 0.0000 | −0.0816 | 28.3606 | 0.0000 | 0.1571 |
| −0.032 | 1.38×10¹⁹ | 24.0478 | 0.0000 | −0.1701 | 58.2285 | 0.0000 | 0.3389 |
| −0.012 | 2.71×10¹⁹ | 47.5020 | 0.0000 | −0.3438 | 114.3160 | 0.0000 | 0.7277 |
| +0.008 | 5.03×10¹⁹ | 88.6996 | 0.0000 | −0.6669 | 211.0110 | 0.0000 | 1.5465 |
| +0.028 | 8.73×10¹⁹ | 156.1380 | 0.0000 | −1.2393 | 364.3740 | 0.0000 | 3.2186 |

Between those rows, the 1.0×10¹⁷ electrons per cm³ of a net doping of 10¹⁷ have this σ/τ, in the same unit:

```
    0.1745     0.0000    -0.0012
    0.0000     0.4250     0.0000
   -0.0012     0.0000     0.0022
```

Dividing by ne²/mₑ = 0.2818, also in that unit, gives 1/m in 1/mₑ:

```
    0.619     0.000    -0.004
    0.000     1.508     0.000
   -0.004     0.000     0.008
```

Its principal masses are 0.66 along [−1 0 0], 1.6 along [0 −1 0] and over 30 along [0 0 −1]. The conductivity mass of grains side by side is their harmonic mean, 1.40 mₑ. The Fermi level lies 0.162 eV from the edge, inside the gap, where one parabolic band of free electrons would hold 4.83×10¹⁶ per cm³. The density-of-states mass is therefore (1.00×10¹⁷/4.83×10¹⁶)^(2/3) = 1.62 mₑ.

With four different tenths of the k-points left out of the fit, though never the two at the edges, the conductivity mass is 1.404, 1.404, 1.402 and 1.398. Its largest change, 0.0066 mₑ, is taken as the error from the sampling. BoltzTraP2's four fits and sums, for both carriers, took 9 s on 4 CPUs (AMD EPYC).

Hotter carriers reach further from the edge, where a band is no longer a parabola and other valleys begin:

| Carriers | T (K) | Lightest | Middle | Heaviest | Conductivity mass | Density-of-states mass |
| --- | --- | --- | --- | --- | --- | --- |
| holes | 300 | 0.547 | 1.17 | over 30 | 1.12 | 1.25 |
| holes | 600 | 0.809 | 1.33 | over 30 | 1.51 | 1.34 |
| holes | 900 | 1.04 | 1.67 | over 30 | 1.92 | 1.48 |
| electrons | 300 | 0.663 | 1.61 | over 30 | 1.40 | 1.62 |
| electrons | 600 | 0.780 | 1.70 | over 30 | 1.59 | 1.84 |
| electrons | 900 | 0.970 | 1.98 | over 30 | 1.93 | 1.96 |

### The undoped crystal

A band holds carriers as N = 2(m kT/2πħ²)^(3/2) levels at its edge would, with m the density-of-states mass above. Heat then excites nᵢ = √(N_c N_v) exp(−E_g/2kT) of each kind. The gap is 1.473 + 1.239 = 2.712 eV, with the correction from the dielectric-dependent hybrid of r²SCAN, and is kept at its value for atoms at rest. Hybrids differ in how much exact exchange they mix in, and so in the gap. In the calculation of this polymorph's optics, HSE06 widens it by 2.342 − 1.461 = 0.881 eV. That would multiply nᵢ at 300 K by exp((1.239 − 0.881) eV/2kT), which is about 1000, and shows how uncertain nᵢ is.

| T (K) | N_c (per cm³) | N_v (per cm³) | E_g/2kT | nᵢ (per cm³) | Fermi level above the valence top (eV) |
| --- | --- | --- | --- | --- | --- |
| 300 | 5.20×10¹⁹ | 3.53×10¹⁹ | 52.45 | 7.15×10⁻⁴ | 1.351 |
| 600 | 1.77×10²⁰ | 1.10×10²⁰ | 26.22 | 5.68×10⁸ | 1.344 |
| 900 | 3.57×10²⁰ | 2.35×10²⁰ | 17.48 | 7.40×10¹² | 1.340 |

### The Hall effect

With one kind of carrier alone, a Hall measurement gives n/r in place of the carriers' density n. With one time between collisions, the factor r is 1 for a single parabolic band, and departs from it where bands are warped or where light and heavy carriers conduct together. The sums were taken on a mesh of 125×77×21. For each carrier, S is the sum of v²(−∂f/∂E) along an axis, in 1/mₑ, and A is that of the slopes times the band's curvature in the plane of two axes, in 1/mₑ². For a field along axis 3, r₃ = A₁₂/(S₁S₂), and likewise for the others. None is given where the carriers would have to move along an axis with a mass over 3, since they would hop. A time that changes with energy would raise r. The fit and these sums took 7 s on 16 CPUs (AMD EPYC).

For holes, axes 1, 2 and 3 lie along [1 0 0], [0 −1 0] and [0 0 −1].

| T (K) | Per cm³ | S₁ | S₂ | S₃ | A₂₃ | A₁₃ | A₁₂ | r₃ |
| --- | --- | --- | --- | --- | --- | --- | --- | --- |
| 300 | 10¹⁷ | 1.830 | 0.8557 | 4.726×10⁻⁵ | 4.749×10⁻⁵ | 2.739×10⁻⁵ | 1.080 | 0.69 |
| 300 | 10¹⁹ | 1.760 | 0.8615 | 5.004×10⁻⁵ | 4.969×10⁻⁵ | 2.977×10⁻⁵ | 1.038 | 0.68 |
| 300 | 10²⁰ | 1.386 | 0.8921 | 6.547×10⁻⁵ | 4.842×10⁻⁵ | 2.736×10⁻⁵ | 0.9392 | 0.76 |
| 600 | 10¹⁷ | 1.237 | 0.7541 | 8.792×10⁻⁵ | 5.132×10⁻⁵ | 1.510×10⁻⁵ | 0.7846 | 0.84 |
| 600 | 10¹⁹ | 1.220 | 0.7511 | 8.909×10⁻⁵ | 5.142×10⁻⁵ | 1.472×10⁻⁵ | 0.7762 | 0.85 |
| 600 | 10²⁰ | 1.098 | 0.7187 | 9.869×10⁻⁵ | 5.193×10⁻⁵ | 1.082×10⁻⁵ | 0.7121 | 0.90 |
| 900 | 10¹⁷ | 0.9639 | 0.5978 | 1.050×10⁻⁴ | 5.488×10⁻⁵ | 2.238×10⁻⁵ | 0.5681 | 0.99 |
| 900 | 10¹⁹ | 0.9579 | 0.5950 | 1.054×10⁻⁴ | 5.496×10⁻⁵ | 2.243×10⁻⁵ | 0.5639 | 0.99 |
| 900 | 10²⁰ | 0.9102 | 0.5706 | 1.088×10⁻⁴ | 5.572×10⁻⁵ | 2.318×10⁻⁵ | 0.5285 | 1.02 |

For electrons, axes 1, 2 and 3 lie along [1 0 0], [0 −1 0] and [0 0 −1].

| T (K) | Per cm³ | S₁ | S₂ | S₃ | A₂₃ | A₁₃ | A₁₂ | r₃ |
| --- | --- | --- | --- | --- | --- | --- | --- | --- |
| 300 | 10¹⁷ | 1.507 | 0.6200 | 0.007931 | 0.02024 | 0.02984 | 0.9090 | 0.97 |
| 300 | 10¹⁹ | 1.502 | 0.6204 | 0.008489 | 0.02166 | 0.03193 | 0.9052 | 0.97 |
| 300 | 10²⁰ | 1.478 | 0.6377 | 0.01374 | 0.03500 | 0.05137 | 0.9034 | 0.96 |
| 600 | 10¹⁷ | 1.281 | 0.5896 | 0.01617 | 0.03900 | 0.05099 | 0.7226 | 0.96 |
| 600 | 10¹⁹ | 1.278 | 0.5891 | 0.01630 | 0.03930 | 0.05133 | 0.7196 | 0.96 |
| 600 | 10²⁰ | 1.245 | 0.5837 | 0.01728 | 0.04146 | 0.05355 | 0.6917 | 0.95 |
| 900 | 10¹⁷ | 1.031 | 0.5042 | 0.01597 | 0.03646 | 0.04397 | 0.5331 | 1.03 |
| 900 | 10¹⁹ | 1.028 | 0.5033 | 0.01599 | 0.03647 | 0.04393 | 0.5306 | 1.03 |
| 900 | 10²⁰ | 0.9997 | 0.4944 | 0.01607 | 0.03643 | 0.04340 | 0.5084 | 1.03 |

### Limits

A mass's error bar is its largest change when a tenth of the k-points is left out of the fit. That covers the sampling alone, and not the functional or the model. Along [0 0 −1] the holes' mass is over 3, so their motion that way would be by hopping, and band transport's values along it aren't to be believed. Along [0 0 −1] the electrons' mass is over 3, so their motion that way would be by hopping, and band transport's values along it aren't to be believed. Spin–orbit coupling is left out of S130, though heavy elements make up much of a band edge in the run that relaxed the cell, so that side's mass is uncertain. No Boltzmann mobility is given. It would need the static permittivity and the elastic constants of this cell from DFT. Whether the crystal can be doped is a question for its defects.

## Thermoelectric transport in Na3LiGa2Cu3Ag3I12 (S130)

The bands are VASP's, in r²SCAN, with a Hubbard U where the polymorph has one.

The values are those of state S130, which stands for the polymorph. The bands, and any rates of scattering, are those of the calculation of the carriers.

### From the bands alone

The Seebeck coefficient S is the mean entropy that a carrier takes with it, over its charge. It depends on how the time between collisions changes with energy, and not on its size, so with few carriers, all of one kind, the bands nearly settle it. Rigid bands are filled to each doping. Two simple models show how much it hangs on the scattering: one time for all carriers, and a rate in proportion to the density of states, as sound waves give. σ/τ is the conductivity for each second of that one time. A mean S is tr(σS)/tr σ, in which each direction counts by its conductivity, so off-diagonal terms can put it outside the three entries shown. The second model's rate can turn the sign of S, which is that model's doing and no prediction. Where heat excites about as many carriers as the doping gives, electrons and holes cancel in S, which then hangs on the gap and on the ratio of their times.

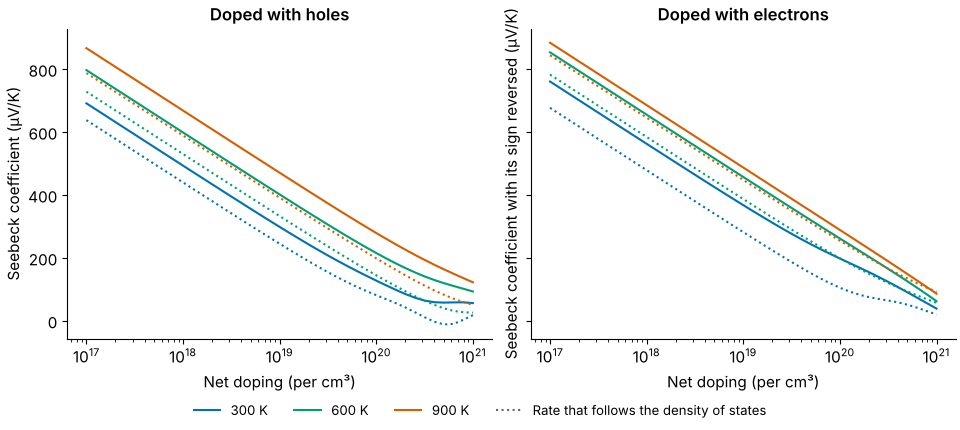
The Seebeck coefficient of Na3LiGa2Cu3Ag3I12 (S130) from its bands alone, for grains side by side. Solid lines give every carrier the same time between collisions, and dotted ones a rate of scattering in proportion to the density of states.

With holes, BoltzTraP2's sums give the following, with S in μV/K:

| T (K) | Net doping per cm³ | Fermi level into the band (eV) | S xx | S yy | S zz | Mean S | Mean S in the second model | σ/τ (S/(m s)) |
| --- | --- | --- | --- | --- | --- | --- | --- | --- |
| 300 | 10¹⁷ | −0.152 | +723 | +677 | +799 | +691 | +638 | 2.52×10¹⁵ |
| 300 | 3×10¹⁷ | −0.123 | +628 | +582 | +705 | +597 | +544 | 7.56×10¹⁵ |
| 300 | 10¹⁸ | −0.092 | +524 | +479 | +601 | +493 | +440 | 2.52×10¹⁶ |
| 300 | 3×10¹⁸ | −0.063 | +430 | +385 | +505 | +400 | +346 | 7.51×10¹⁶ |
| 300 | 10¹⁹ | −0.030 | +328 | +284 | +399 | +299 | +245 | 2.46×10¹⁷ |
| 300 | 3×10¹⁹ | +0.004 | +237 | +198 | +300 | +212 | +159 | 7.08×10¹⁷ |
| 300 | 10²⁰ | +0.052 | +142 | +119 | +204 | +128 | +81 | 2.14×10¹⁸ |
| 300 | 3×10²⁰ | +0.120 | +66 | +66 | +175 | +66 | +15 | 5.17×10¹⁸ |
| 300 | 10²¹ | +0.224 | +52 | +59 | +42 | +56 | +18 | 1.16×10¹⁹ |
| 600 | 10¹⁷ | −0.362 | +808 | +791 | +904 | +797 | +729 | 1.87×10¹⁵ |
| 600 | 3×10¹⁷ | −0.305 | +713 | +696 | +810 | +703 | +634 | 5.61×10¹⁵ |
| 600 | 10¹⁸ | −0.243 | +609 | +593 | +706 | +599 | +530 | 1.87×10¹⁶ |
| 600 | 3×10¹⁸ | −0.186 | +515 | +498 | +611 | +505 | +436 | 5.59×10¹⁶ |
| 600 | 10¹⁹ | −0.122 | +411 | +396 | +507 | +402 | +333 | 1.85×10¹⁷ |
| 600 | 3×10¹⁹ | −0.062 | +318 | +305 | +413 | +310 | +241 | 5.45×10¹⁷ |
| 600 | 10²⁰ | +0.010 | +219 | +213 | +309 | +215 | +145 | 1.71×10¹⁸ |
| 600 | 3×10²⁰ | +0.090 | +140 | +147 | +214 | +144 | +67 | 4.43×10¹⁸ |
| 600 | 10²¹ | +0.208 | +77 | +104 | +101 | +93 | +26 | 1.13×10¹⁹ |
| 900 | 10¹⁷ | −0.602 | +861 | +871 | +938 | +867 | +788 | 1.47×10¹⁵ |
| 900 | 3×10¹⁷ | −0.517 | +766 | +776 | +843 | +772 | +693 | 4.40×10¹⁵ |
| 900 | 10¹⁸ | −0.423 | +662 | +673 | +739 | +669 | +589 | 1.47×10¹⁶ |
| 900 | 3×10¹⁸ | −0.338 | +568 | +578 | +645 | +574 | +495 | 4.39×10¹⁶ |
| 900 | 10¹⁹ | −0.244 | +464 | +475 | +541 | +471 | +391 | 1.46×10¹⁷ |
| 900 | 3×10¹⁹ | −0.157 | +370 | +382 | +446 | +378 | +298 | 4.33×10¹⁷ |
| 900 | 10²⁰ | −0.057 | +269 | +285 | +341 | +279 | +199 | 1.39×10¹⁸ |
| 900 | 3×10²⁰ | +0.044 | +182 | +207 | +245 | +197 | +116 | 3.82×10¹⁸ |
| 900 | 10²¹ | +0.182 | +96 | +137 | +141 | +122 | +51 | 1.05×10¹⁹ |

With four different tenths of the k-points left out of the fit, the mean S at 300 K and 10¹⁹ holes per cm³ is +297.2, +298.6, +300.3 and +297.8.

With electrons, BoltzTraP2's sums give the following, with S in μV/K:

| T (K) | Net doping per cm³ | Fermi level into the band (eV) | S xx | S yy | S zz | Mean S | Mean S in the second model | σ/τ (S/(m s)) |
| --- | --- | --- | --- | --- | --- | --- | --- | --- |
| 300 | 10¹⁷ | −0.162 | −769 | −756 | −948 | −761 | −677 | 2.01×10¹⁵ |
| 300 | 3×10¹⁷ | −0.133 | −675 | −662 | −853 | −666 | −583 | 6.02×10¹⁵ |
| 300 | 10¹⁸ | −0.102 | −571 | −558 | −749 | −563 | −479 | 2.01×10¹⁶ |
| 300 | 3×10¹⁸ | −0.073 | −477 | −464 | −653 | −469 | −385 | 6.01×10¹⁶ |
| 300 | 10¹⁹ | −0.041 | −377 | −363 | −545 | −368 | −282 | 2.00×10¹⁷ |
| 300 | 3×10¹⁹ | −0.009 | −290 | −276 | −439 | −281 | −191 | 5.99×10¹⁷ |
| 300 | 10²⁰ | +0.034 | −207 | −193 | −303 | −198 | −105 | 2.00×10¹⁸ |
| 300 | 3×10²⁰ | +0.083 | −133 | −124 | −163 | −127 | −66 | 6.03×10¹⁸ |
| 300 | 10²¹ | +0.168 | −45 | −36 | −33 | −39 | −20 | 1.63×10¹⁹ |
| 600 | 10¹⁷ | −0.387 | −863 | −849 | −905 | −854 | −783 | 1.77×10¹⁵ |
| 600 | 3×10¹⁷ | −0.330 | −768 | −754 | −810 | −759 | −688 | 5.32×10¹⁵ |
| 600 | 10¹⁸ | −0.267 | −664 | −651 | −707 | −655 | −585 | 1.77×10¹⁶ |
| 600 | 3×10¹⁸ | −0.210 | −570 | −556 | −612 | −561 | −490 | 5.31×10¹⁶ |
| 600 | 10¹⁹ | −0.148 | −466 | −453 | −507 | −457 | −387 | 1.77×10¹⁷ |
| 600 | 3×10¹⁹ | −0.089 | −372 | −359 | −411 | −363 | −295 | 5.28×10¹⁷ |
| 600 | 10²⁰ | −0.021 | −270 | −257 | −301 | −262 | −199 | 1.73×10¹⁸ |
| 600 | 3×10²⁰ | +0.050 | −177 | −165 | −196 | −170 | −123 | 4.95×10¹⁸ |
| 600 | 10²¹ | +0.157 | −72 | −57 | −83 | −62 | −57 | 1.29×10¹⁹ |
| 900 | 10¹⁷ | −0.635 | −892 | −880 | −914 | −884 | −844 | 1.46×10¹⁵ |
| 900 | 3×10¹⁷ | −0.549 | −797 | −785 | −819 | −790 | −750 | 4.37×10¹⁵ |
| 900 | 10¹⁸ | −0.456 | −694 | −682 | −715 | −686 | −646 | 1.46×10¹⁶ |
| 900 | 3×10¹⁸ | −0.371 | −599 | −587 | −621 | −591 | −551 | 4.37×10¹⁶ |
| 900 | 10¹⁹ | −0.277 | −495 | −483 | −517 | −487 | −448 | 1.45×10¹⁷ |
| 900 | 3×10¹⁹ | −0.190 | −400 | −388 | −421 | −393 | −354 | 4.34×10¹⁷ |
| 900 | 10²⁰ | −0.093 | −297 | −285 | −316 | −289 | −255 | 1.42×10¹⁸ |
| 900 | 3×10²⁰ | +0.005 | −201 | −190 | −217 | −194 | −170 | 4.02×10¹⁸ |
| 900 | 10²¹ | +0.141 | −93 | −82 | −106 | −86 | −92 | 1.07×10¹⁹ |

With four different tenths of the k-points left out of the fit, the mean S at 300 K and 10¹⁹ electrons per cm³ is −367.7, −368.0, −368.3 and −367.8.

### Limits

The error bar on a Seebeck coefficient from the bands alone is its largest change when a tenth of the k-points is left out of the fit. That covers the sampling alone, and not the functional or the model. Along [0 0 −1] the holes' mass is over 3, so their motion that way would be by hopping, and band transport's values along it aren't to be believed. Along [0 0 −1] the electrons' mass is over 3, so their motion that way would be by hopping, and band transport's values along it aren't to be believed. Spin–orbit coupling is left out of S130, though heavy elements make up much of a band edge in the run that relaxed the cell, so that side's mass is uncertain. No power factor is given. It would need the static permittivity and the elastic constants of this cell from DFT. The bands are taken as rigid, and as they are at 0 K. Whether the crystal can be doped so far, or survives these temperatures, isn't decided here.
